# Simulated properties of ThMn3Re2, polymorph F1

ThMn3Re2 is treated as an alloy, with no charges. A structure search gave the polymorphs and their orderings their names. PET-MAD and PET-OMat are open learned potentials, and are named wherever they're used. Our DFT code, like VASP, is a plane-wave DFT code. These logs supplement a report on the compound, whose other calculations supply the inputs that aren't derived here.

F1-1, one ordering of polymorph F1, as relaxed in r²SCAN+rVV10 with no U, in fractional coordinates:
C2/m; a 31.080, b 4.688, c 8.206, α 90.0, β 104.9, γ 90.0
Th 4i 0.282 0.000 0.176
Th 4i 0.205 0.000 0.435
Th 4i 0.161 0.000 0.983
Mn 4i 0.362 0.000 0.525
Mn 8j 0.066 0.753 0.979
Mn 4i 0.063 0.500 0.234
Mn 2c 0.000 0.000 0.500
Mn 4i 0.365 0.500 0.382
Mn 8j 0.438 0.246 0.523
Mn 4i 0.436 0.500 0.268
Mn 2b 0.000 0.500 0.000
Re 4i 0.395 0.000 0.246
Re 4i 0.485 0.000 0.315
Re 4i 0.139 0.500 0.156
Re 4i 0.223 0.500 0.220
Re 4i 0.106 0.000 0.273
Re 4i 0.486 0.500 0.822
Th has 13 or 15 neighbours at 2.89–3.90 Å (uncounted ones from 3.57); Mn has 10 or 12 neighbours at 2.31–3.26 Å; Re has 9 to 16 neighbours at 2.51–3.53 Å (uncounted ones from 3.20).

A calculation below may use another cell or other axes, or relax the structure again.

## The vibrations under pressure: polymorph F1 of ThMn3Re2

### Ordering F1-1 (C2/m)

It stands for 100% of the polymorph at 300 K. Such shares take in the orderings that have had no DFT themselves, which hold 31% of the polymorph, and for which a calculated one is only a stand-in. Its modes are its own, so what follows isn't averaged with other orderings.

The modes are from r²SCAN+rVV10, in our DFT code. The log of the vibrations tells of the spins.

Pressure shortens bonds and usually raises their frequencies, and a mode that falls instead may point to a coming distortion. The elastic constants and the atoms' shifts under strain, from strained cells, gave the cell and the atoms for a small pressure of each sign. Each of those cells then had its force constants calculated as the relaxed one had, by displacements of 0.015 Å in r²SCAN+rVV10, in our DFT code.

The relaxed cell was strained in each of the six ways, in both senses, with the atoms held at their fractional places. The stress in GPa, positive in tension, and the forces in eV/Å are from r²SCAN+rVV10 on a mesh of 9×5×3 k-points. Shears are engineering strains, and tensors are listed as xx, yy, zz, yz, xz and xy. Our DFT code returned:

```
strain xx +1%
stress 2.8074 0.9658 0.9127 0.0002 0.0667 -0.0009
Mn1 0.09433 0.00003 0.01211
Mn2 -0.09433 -0.00003 -0.01211
Mn3 -0.00726 -0.04451 0.02096
Mn4 0.00983 0.00072 -0.02576
Mn5 0.00000 0.00000 0.00000
Mn6 -0.00727 0.04420 0.02066
Mn7 0.07485 0.00019 0.01052
Mn8 0.01880 0.04755 -0.01126
Mn9 0.03321 0.00023 0.01326
Mn10 0.01854 -0.04749 -0.01061
Mn11 -0.01880 -0.04755 0.01126
Mn12 -0.03321 -0.00023 -0.01326
Mn13 0.00000 0.00000 0.00000
Mn14 -0.01854 0.04749 0.01061
Mn15 -0.07485 -0.00019 -0.01052
Mn16 0.00726 0.04451 -0.02096
Mn17 -0.00983 -0.00072 0.02576
Mn18 0.00727 -0.04420 -0.02066
Re1 0.15199 -0.00019 0.01607
Re2 -0.00394 -0.00033 -0.02586
Re3 -0.04873 0.00021 0.00587
Re4 -0.15242 0.00020 -0.02387
Re5 0.00394 0.00033 0.02586
Re6 -0.03228 0.00004 -0.06317
Re7 0.15242 -0.00020 0.02387
Re8 0.03228 -0.00004 0.06317
Re9 -0.02102 0.00076 -0.03067
Re10 0.04873 -0.00021 -0.00587
Re11 0.02102 -0.00076 0.03067
Re12 -0.15199 0.00019 -0.01607
Th1 -0.04210 0.00043 -0.01846
Th2 -0.04065 -0.00007 -0.01829
Th3 0.04065 0.00007 0.01829
Th4 -0.08873 -0.00020 0.04202
Th5 0.04210 -0.00043 0.01846
Th6 0.08873 0.00020 -0.04202

strain xx -1%
stress -2.9992 -1.0163 -0.9527 -0.0003 -0.0747 -0.0014
Mn1 -0.10678 -0.00001 -0.01431
Mn2 0.10678 0.00001 0.01431
Mn3 0.00771 0.04138 -0.02331
Mn4 -0.00781 0.00076 0.02611
Mn5 0.00000 0.00000 0.00000
Mn6 0.00811 -0.04199 -0.02367
Mn7 -0.07827 0.00016 -0.01397
Mn8 -0.02194 -0.03653 0.00904
Mn9 -0.03983 0.00035 -0.02199
Mn10 -0.02181 0.03651 0.00978
Mn11 0.02194 0.03653 -0.00904
Mn12 0.03983 -0.00035 0.02199
Mn13 0.00000 0.00000 0.00000
Mn14 0.02181 -0.03651 -0.00978
Mn15 0.07827 -0.00016 0.01397
Mn16 -0.00771 -0.04138 0.02331
Mn17 0.00781 -0.00076 -0.02611
Mn18 -0.00811 0.04199 0.02367
Re1 -0.16014 -0.00003 -0.02357
Re2 0.01263 -0.00054 0.02785
Re3 0.04618 0.00030 -0.00401
Re4 0.17194 0.00031 0.03060
Re5 -0.01263 0.00054 -0.02785
Re6 0.03316 0.00023 0.05238
Re7 -0.17194 -0.00031 -0.03060
Re8 -0.03316 -0.00023 -0.05238
Re9 0.02063 0.00099 0.03406
Re10 -0.04618 -0.00030 0.00401
Re11 -0.02063 -0.00099 -0.03406
Re12 0.16014 0.00003 0.02357
Th1 0.04484 0.00056 0.02343
Th2 0.04445 -0.00020 0.02624
Th3 -0.04445 0.00020 -0.02624
Th4 0.08068 -0.00031 -0.04659
Th5 -0.04484 -0.00056 -0.02343
Th6 -0.08068 0.00031 0.04659

strain yy +1%
stress 0.9551 2.7921 0.7538 0.0000 0.0262 -0.0012
Mn1 -0.02088 0.00006 0.01902
Mn2 0.02088 -0.00006 -0.01902
Mn3 0.01504 -0.00465 0.00828
Mn4 0.04400 0.00070 0.00539
Mn5 0.00000 0.00000 0.00000
Mn6 0.01513 0.00416 0.00803
Mn7 0.01711 0.00022 -0.00054
Mn8 0.01114 -0.01326 -0.00096
Mn9 0.00836 0.00013 -0.01212
Mn10 0.01111 0.01324 -0.00026
Mn11 -0.01114 0.01326 0.00096
Mn12 -0.00836 -0.00013 0.01212
Mn13 0.00000 0.00000 0.00000
Mn14 -0.01111 -0.01324 0.00026
Mn15 -0.01711 -0.00022 0.00054
Mn16 -0.01504 0.00465 -0.00828
Mn17 -0.04400 -0.00070 -0.00539
Mn18 -0.01513 -0.00416 -0.00803
Re1 0.04405 -0.00013 0.02188
Re2 -0.05394 -0.00033 -0.01870
Re3 0.08106 0.00021 0.00041
Re4 -0.06103 0.00022 -0.00748
Re5 0.05394 0.00033 0.01870
Re6 -0.03057 0.00018 -0.04837
Re7 0.06103 -0.00022 0.00748
Re8 0.03057 -0.00018 0.04837
Re9 -0.02920 0.00099 -0.00567
Re10 -0.08106 -0.00021 -0.00041
Re11 0.02920 -0.00099 0.00567
Re12 -0.04405 0.00013 -0.02188
Th1 0.01093 0.00051 -0.05869
Th2 0.00563 -0.00007 -0.02969
Th3 -0.00563 0.00007 0.02969
Th4 -0.04292 -0.00020 0.05327
Th5 -0.01093 -0.00051 0.05869
Th6 0.04292 0.00020 -0.05327

strain yy -1%
stress -1.0273 -3.0286 -0.8034 0.0000 -0.0133 -0.0012
Mn1 0.01414 -0.00002 -0.02089
Mn2 -0.01414 0.00002 0.02089
Mn3 -0.01593 -0.00156 -0.00694
Mn4 -0.04272 0.00078 -0.00986
Mn5 0.00000 0.00000 0.00000
Mn6 -0.01568 0.00116 -0.00735
Mn7 -0.01914 0.00014 -0.00276
Mn8 -0.01102 0.02825 -0.00461
Mn9 -0.00811 0.00047 0.00675
Mn10 -0.01129 -0.02809 -0.00384
Mn11 0.01102 -0.02825 0.00461
Mn12 0.00811 -0.00047 -0.00675
Mn13 0.00000 0.00000 0.00000
Mn14 0.01129 0.02809 0.00384
Mn15 0.01914 -0.00014 0.00276
Mn16 0.01593 0.00156 0.00694
Mn17 0.04272 -0.00078 0.00986
Mn18 0.01568 -0.00116 0.00735
Re1 -0.03905 -0.00010 -0.02660
Re2 0.05433 -0.00052 0.02022
Re3 -0.07134 0.00040 -0.00376
Re4 0.06279 0.00035 0.00769
Re5 -0.05433 0.00052 -0.02022
Re6 0.02300 0.00002 0.04015
Re7 -0.06279 -0.00035 -0.00769
Re8 -0.02300 -0.00002 -0.04015
Re9 0.02415 0.00070 0.00657
Re10 0.07134 -0.00040 0.00376
Re11 -0.02415 -0.00070 -0.00657
Re12 0.03905 0.00010 0.02660
Th1 -0.00275 0.00048 0.06401
Th2 -0.00779 -0.00017 0.03980
Th3 0.00779 0.00017 -0.03980
Th4 0.03330 -0.00036 -0.05855
Th5 0.00275 -0.00048 -0.06401
Th6 -0.03330 0.00036 0.05855

strain zz +1%
stress 0.9053 0.7582 2.4702 -0.0002 0.0189 -0.0012
Mn1 -0.01210 0.00011 0.05107
Mn2 0.01210 -0.00011 -0.05107
Mn3 0.02292 -0.00356 0.01151
Mn4 -0.02594 0.00081 -0.00757
Mn5 0.00000 0.00000 0.00000
Mn6 0.02312 0.00310 0.01115
Mn7 0.00621 0.00020 -0.00439
Mn8 0.00710 -0.00885 0.00180
Mn9 0.02954 0.00025 0.00870
Mn10 0.00713 0.00894 0.00266
Mn11 -0.00710 0.00885 -0.00180
Mn12 -0.02954 -0.00025 -0.00870
Mn13 0.00000 0.00000 0.00000
Mn14 -0.00713 -0.00894 -0.00266
Mn15 -0.00621 -0.00020 0.00439
Mn16 -0.02292 0.00356 -0.01151
Mn17 0.02594 -0.00081 0.00757
Mn18 -0.02312 -0.00310 -0.01115
Re1 0.00994 -0.00015 0.07832
Re2 -0.01061 -0.00023 -0.03247
Re3 0.01510 0.00038 0.08074
Re4 -0.03679 0.00041 -0.02624
Re5 0.01061 0.00023 0.03247
Re6 0.01164 0.00014 -0.02853
Re7 0.03679 -0.00041 0.02624
Re8 -0.01164 -0.00014 0.02853
Re9 -0.00794 0.00098 -0.04116
Re10 -0.01510 -0.00038 -0.08074
Re11 0.00794 -0.00098 0.04116
Re12 -0.00994 0.00015 -0.07832
Th1 -0.02705 0.00051 0.01062
Th2 0.00591 -0.00012 -0.08069
Th3 -0.00591 0.00012 0.08069
Th4 -0.05202 -0.00035 0.02425
Th5 0.02705 -0.00051 -0.01062
Th6 0.05202 0.00035 -0.02425

strain zz -1%
stress -0.9602 -0.7989 -2.6054 0.0002 -0.0147 -0.0010
Mn1 0.00708 -0.00007 -0.05738
Mn2 -0.00708 0.00007 0.05738
Mn3 -0.02360 -0.00233 -0.00910
Mn4 0.03299 0.00067 0.00178
Mn5 0.00000 0.00000 0.00000
Mn6 -0.02346 0.00190 -0.00937
Mn7 -0.00755 0.00017 -0.00155
Mn8 -0.00657 0.02367 -0.00641
Mn9 -0.03175 0.00028 -0.01740
Mn10 -0.00685 -0.02367 -0.00582
Mn11 0.00657 -0.02367 0.00641
Mn12 0.03175 -0.00028 0.01740
Mn13 0.00000 0.00000 0.00000
Mn14 0.00685 0.02367 0.00582
Mn15 0.00755 -0.00017 0.00155
Mn16 0.02360 0.00233 0.00910
Mn17 -0.03299 -0.00067 -0.00178
Mn18 0.02346 -0.00190 0.00937
Re1 -0.00344 -0.00008 -0.08464
Re2 0.01421 -0.00060 0.03562
Re3 -0.00161 0.00018 -0.07935
Re4 0.03746 0.00013 0.03369
Re5 -0.01421 0.00060 -0.03562
Re6 -0.02141 0.00007 0.01462
Re7 -0.03746 -0.00013 -0.03369
Re8 0.02141 -0.00007 -0.01462
Re9 0.00167 0.00076 0.04698
Re10 0.00161 -0.00018 0.07935
Re11 -0.00167 -0.00076 -0.04698
Re12 0.00344 0.00008 0.08464
Th1 0.03377 0.00050 0.00131
Th2 -0.00890 -0.00015 0.08559
Th3 0.00890 0.00015 -0.08559
Th4 0.03726 -0.00016 -0.03045
Th5 -0.03377 -0.00050 -0.00131
Th6 -0.03726 0.00016 0.03045

strain yz +2%
stress -0.0321 -0.0415 -0.0321 1.6334 0.0042 -0.0848
Mn1 -0.00409 -0.02693 -0.00166
Mn2 0.00409 0.02693 0.00166
Mn3 0.01746 0.01578 0.00358
Mn4 0.00253 0.01434 -0.00452
Mn5 0.00000 0.00000 0.00000
Mn6 -0.01990 0.02222 -0.00433
Mn7 -0.00074 0.04703 -0.00344
Mn8 0.01225 -0.01544 0.01432
Mn9 -0.00118 0.01177 -0.00378
Mn10 -0.01069 -0.02783 -0.01832
Mn11 -0.01225 0.01544 -0.01432
Mn12 0.00118 -0.01177 0.00378
Mn13 0.00000 0.00000 0.00000
Mn14 0.01069 0.02783 0.01832
Mn15 0.00074 -0.04703 0.00344
Mn16 -0.01746 -0.01578 -0.00358
Mn17 -0.00253 -0.01434 0.00452
Mn18 0.01990 -0.02222 0.00433
Re1 0.00072 0.08519 -0.00567
Re2 0.00799 0.03292 -0.00043
Re3 -0.00195 -0.03153 0.00294
Re4 0.00416 -0.03173 0.00131
Re5 -0.00799 -0.03292 0.00043
Re6 -0.00212 -0.03693 -0.00477
Re7 -0.00416 0.03173 -0.00131
Re8 0.00212 0.03693 0.00477
Re9 0.00029 0.02354 0.00379
Re10 0.00195 0.03153 -0.00294
Re11 -0.00029 -0.02354 -0.00379
Re12 -0.00072 -0.08519 0.00567
Th1 0.00000 -0.06098 0.00210
Th2 0.00185 0.00060 0.00380
Th3 -0.00185 -0.00060 -0.00380
Th4 -0.00600 0.00262 -0.00441
Th5 0.00000 0.06098 -0.00210
Th6 0.00600 -0.00262 0.00441

strain yz -2%
stress -0.0331 -0.0415 -0.0313 -1.6336 0.0044 0.0826
Mn1 -0.00390 0.02694 -0.00181
Mn2 0.00390 -0.02694 0.00181
Mn3 -0.02014 -0.02266 -0.00422
Mn4 0.00204 -0.01292 -0.00438
Mn5 0.00000 0.00000 0.00000
Mn6 0.01759 -0.01626 0.00313
Mn7 -0.00052 -0.04668 -0.00355
Mn8 -0.01072 0.02785 -0.01919
Mn9 -0.00132 -0.01114 -0.00387
Mn10 0.01208 0.01547 0.01494
Mn11 0.01072 -0.02785 0.01919
Mn12 0.00132 0.01114 0.00387
Mn13 0.00000 0.00000 0.00000
Mn14 -0.01208 -0.01547 -0.01494
Mn15 0.00052 0.04668 0.00355
Mn16 0.02014 0.02266 0.00422
Mn17 -0.00204 0.01292 0.00438
Mn18 -0.01759 0.01626 -0.00313
Re1 0.00044 -0.08548 -0.00517
Re2 0.00769 -0.03377 -0.00060
Re3 -0.00185 0.03214 0.00261
Re4 0.00397 0.03228 0.00125
Re5 -0.00769 0.03377 0.00060
Re6 -0.00179 0.03712 -0.00462
Re7 -0.00397 -0.03228 -0.00125
Re8 0.00179 -0.03712 0.00462
Re9 0.00059 -0.02193 0.00346
Re10 0.00185 -0.03214 -0.00261
Re11 -0.00059 0.02193 -0.00346
Re12 -0.00044 0.08548 0.00517
Th1 0.00001 0.06200 0.00209
Th2 0.00207 -0.00085 0.00375
Th3 -0.00207 0.00085 -0.00375
Th4 -0.00582 -0.00318 -0.00441
Th5 -0.00001 -0.06200 -0.00209
Th6 0.00582 0.00318 0.00441

strain xz +2%
stress 0.0926 0.0110 0.0028 -0.0002 1.4784 -0.0013
Mn1 -0.00180 -0.00003 0.03124
Mn2 0.00180 0.00003 -0.03124
Mn3 0.01325 0.00395 0.01656
Mn4 -0.02854 0.00074 -0.00500
Mn5 0.00000 0.00000 0.00000
Mn6 0.01337 -0.00441 0.01619
Mn7 0.07306 0.00017 0.05872
Mn8 -0.01696 0.03339 -0.03101
Mn9 0.01633 0.00046 0.04277
Mn10 -0.01720 -0.03329 -0.03026
Mn11 0.01696 -0.03339 0.03101
Mn12 -0.01633 -0.00046 -0.04277
Mn13 0.00000 0.00000 0.00000
Mn14 0.01720 0.03329 0.03026
Mn15 -0.07306 -0.00017 -0.05872
Mn16 -0.01325 -0.00395 -0.01656
Mn17 0.02854 -0.00074 0.00500
Mn18 -0.01337 0.00441 -0.01619
Re1 0.05771 -0.00013 0.04585
Re2 -0.05216 -0.00042 0.02595
Re3 0.03845 0.00034 -0.13094
Re4 -0.06923 0.00033 0.02225
Re5 0.05216 0.00042 -0.02595
Re6 -0.03255 0.00007 -0.06296
Re7 0.06923 -0.00033 -0.02225
Re8 0.03255 -0.00007 0.06296
Re9 -0.05993 0.00072 0.00912
Re10 -0.03845 -0.00034 0.13094
Re11 0.05993 -0.00072 -0.00912
Re12 -0.05771 0.00013 -0.04585
Th1 0.00587 0.00059 -0.03119
Th2 -0.04923 -0.00021 0.00275
Th3 0.04923 0.00021 -0.00275
Th4 0.02028 -0.00017 -0.07705
Th5 -0.00587 -0.00059 0.03119
Th6 -0.02028 0.00017 0.07705

strain xz -2%
stress -0.1884 -0.0669 -0.0642 0.0000 -1.4161 -0.0008
Mn1 -0.01116 0.00003 -0.02803
Mn2 0.01116 -0.00003 0.02803
Mn3 -0.01469 -0.00884 -0.01625
Mn4 0.02976 0.00068 0.00045
Mn5 0.00000 0.00000 0.00000
Mn6 -0.01448 0.00840 -0.01653
Mn7 -0.07867 0.00019 -0.06305
Mn8 0.01764 -0.02271 0.02844
Mn9 -0.01393 0.00009 -0.05232
Mn10 0.01763 0.02275 0.02907
Mn11 -0.01764 0.02271 -0.02844
Mn12 0.01393 -0.00009 0.05232
Mn13 0.00000 0.00000 0.00000
Mn14 -0.01763 -0.02275 -0.02907
Mn15 0.07867 -0.00019 0.06305
Mn16 0.01469 0.00884 0.01625
Mn17 -0.02976 -0.00068 -0.00045
Mn18 0.01448 -0.00840 0.01653
Re1 -0.06335 -0.00006 -0.04463
Re2 0.05429 -0.00047 -0.02522
Re3 -0.02811 0.00031 0.14619
Re4 0.06741 0.00026 -0.02101
Re5 -0.05429 0.00047 0.02522
Re6 0.02682 0.00012 0.04480
Re7 -0.06741 -0.00026 0.02101
Re8 -0.02682 -0.00012 -0.04480
Re9 0.05708 0.00088 -0.00534
Re10 0.02811 -0.00031 -0.14619
Re11 -0.05708 -0.00088 0.00534
Re12 0.06335 0.00006 0.04463
Th1 -0.00149 0.00039 0.03754
Th2 0.04466 -0.00007 0.00442
Th3 -0.04466 0.00007 -0.00442
Th4 -0.02705 -0.00033 0.06570
Th5 0.00149 -0.00039 -0.03754
Th6 0.02705 0.00033 -0.06570

strain xy +2%
stress -0.0409 -0.0593 -0.0137 -0.0833 0.0116 1.5373
Mn1 -0.00508 0.04472 -0.00295
Mn2 0.00508 -0.04472 0.00295
Mn3 -0.06416 -0.00593 0.00052
Mn4 0.00385 0.03554 0.00149
Mn5 0.00000 0.00000 0.00000
Mn6 0.06397 -0.00351 0.00415
Mn7 -0.00036 0.07572 -0.00174
Mn8 0.04575 0.02155 0.00789
Mn9 -0.00139 -0.00411 -0.00606
Mn10 -0.04632 0.01187 -0.00801
Mn11 -0.04575 -0.02155 -0.00789
Mn12 0.00139 0.00411 0.00606
Mn13 0.00000 0.00000 0.00000
Mn14 0.04632 -0.01187 0.00801
Mn15 0.00036 -0.07572 0.00174
Mn16 0.06416 0.00593 -0.00052
Mn17 -0.00385 -0.03554 -0.00149
Mn18 -0.06397 0.00351 -0.00415
Re1 0.00016 0.06189 0.00362
Re2 0.00073 -0.03212 -0.00100
Re3 0.00793 -0.03971 0.00424
Re4 0.00087 0.04443 -0.00167
Re5 -0.00073 0.03212 0.00100
Re6 -0.00830 -0.10731 -0.00977
Re7 -0.00087 -0.04443 0.00167
Re8 0.00830 0.10731 0.00977
Re9 -0.00254 -0.04675 0.00209
Re10 -0.00793 0.03971 -0.00424
Re11 0.00254 0.04675 -0.00209
Re12 -0.00016 -0.06189 -0.00362
Th1 0.00048 0.10929 0.00731
Th2 -0.00107 -0.06243 0.00260
Th3 0.00107 0.06243 -0.00260
Th4 -0.00653 -0.02105 -0.00053
Th5 -0.00048 -0.10929 -0.00731
Th6 0.00653 0.02105 0.00053

strain xy -2%
stress -0.0417 -0.0592 -0.0133 0.0832 0.0121 -1.5391
Mn1 -0.00483 -0.04465 -0.00283
Mn2 0.00483 0.04465 0.00283
Mn3 0.06375 0.00316 0.00457
Mn4 0.00365 -0.03409 0.00143
Mn5 0.00000 0.00000 0.00000
Mn6 -0.06404 0.00539 0.00036
Mn7 -0.00044 -0.07533 -0.00162
Mn8 -0.04611 -0.01198 -0.00881
Mn9 -0.00120 0.00472 -0.00616
Mn10 0.04575 -0.02135 0.00847
Mn11 0.04611 0.01198 0.00881
Mn12 0.00120 -0.00472 0.00616
Mn13 0.00000 0.00000 0.00000
Mn14 -0.04575 0.02135 -0.00847
Mn15 0.00044 0.07533 0.00162
Mn16 -0.06375 -0.00316 -0.00457
Mn17 -0.00365 0.03409 -0.00143
Mn18 0.06404 -0.00539 -0.00036
Re1 -0.00011 -0.06224 0.00343
Re2 0.00055 0.03125 -0.00107
Re3 0.00817 0.04033 0.00420
Re4 0.00051 -0.04394 -0.00174
Re5 -0.00055 -0.03125 0.00107
Re6 -0.00772 0.10746 -0.00989
Re7 -0.00051 0.04394 0.00174
Re8 0.00772 -0.10746 0.00989
Re9 -0.00204 0.04835 0.00237
Re10 -0.00817 -0.04033 -0.00420
Re11 0.00204 -0.04835 -0.00237
Re12 0.00011 0.06224 -0.00343
Th1 0.00047 -0.10818 0.00747
Th2 -0.00104 0.06220 0.00299
Th3 0.00104 -0.06220 -0.00299
Th4 -0.00683 0.02060 -0.00069
Th5 -0.00047 0.10818 -0.00747
Th6 0.00683 -0.02060 0.00069
```

### The squeezed cell

Its vectors, as rows in Å, are:

```
 0.0000   4.6918   0.0000
-2.1262   0.0000   8.0025
15.3555  -2.3459  -0.0044
```

It returned this stress in GPa, positive in tension:

```
-1.5114  -0.0018  -0.0014
-0.0018  -1.5197  -0.0004
-0.0014  -0.0004  -1.5143
```

So its pressure is +1.5151 GPa from the relaxed cell's 0.0001, at a volume -1.20% from it. The largest force left on an atom is 6.4 meV/Å. Its displaced cells returned these forces in eV/Å, with the shifts in Å:

```
at rest
Mn1 0.00178 -0.00029 -0.00020
Mn2 -0.00178 0.00029 0.00020
Mn3 -0.00036 -0.00255 0.00255
Mn4 -0.00026 0.00061 0.00007
Mn5 0.00000 0.00000 0.00000
Mn6 -0.00009 0.00212 0.00170
Mn7 0.00022 0.00016 0.00087
Mn8 -0.00123 -0.00149 -0.00012
Mn9 -0.00205 0.00012 0.00014
Mn10 -0.00164 0.00199 0.00023
Mn11 0.00123 0.00149 0.00012
Mn12 0.00205 -0.00012 -0.00014
Mn13 0.00000 0.00000 0.00000
Mn14 0.00164 -0.00199 -0.00023
Mn15 -0.00022 -0.00016 -0.00087
Mn16 0.00036 0.00255 -0.00255
Mn17 0.00026 -0.00061 -0.00007
Mn18 0.00009 -0.00212 -0.00170
Re1 0.00625 -0.00056 0.00110
Re2 -0.00129 0.00015 -0.00250
Re3 0.00125 -0.00016 0.00092
Re4 -0.00307 -0.00003 -0.00198
Re5 0.00129 -0.00015 0.00250
Re6 -0.00169 0.00034 -0.00147
Re7 0.00307 0.00003 0.00198
Re8 0.00169 -0.00034 0.00147
Re9 -0.00070 0.00035 -0.00009
Re10 -0.00125 0.00016 -0.00092
Re11 0.00070 -0.00035 0.00009
Re12 -0.00625 0.00056 -0.00110
Th1 -0.00475 0.00049 -0.00069
Th2 0.00047 -0.00045 -0.00517
Th3 -0.00047 0.00045 0.00517
Th4 -0.00056 -0.00007 0.00168
Th5 0.00475 -0.00049 0.00069
Th6 0.00056 0.00007 -0.00168

Mn1 moved by 0.01483 -0.00227 0.00000
Mn1 -0.11855 0.01453 0.00361
Mn2 -0.00196 0.00029 0.00024
Mn3 -0.00043 -0.00282 0.00262
Mn4 -0.00079 0.00066 0.00004
Mn5 -0.00070 0.00017 -0.00021
Mn6 -0.00014 0.00242 0.00179
Mn7 0.00613 -0.00604 -0.00001
Mn8 0.03210 0.01472 0.00105
Mn9 -0.00450 0.00008 0.00175
Mn10 0.03776 -0.01518 0.00108
Mn11 0.00097 0.00192 -0.00023
Mn12 0.00219 -0.00012 -0.00017
Mn13 0.00031 0.00003 -0.00099
Mn14 0.00148 -0.00248 -0.00056
Mn15 0.00033 -0.00012 -0.00067
Mn16 0.00223 0.00205 -0.00309
Mn17 0.01309 -0.00051 0.01735
Mn18 0.00230 -0.00184 -0.00123
Re1 0.00863 -0.00219 -0.01427
Re2 0.00060 -0.00006 -0.00176
Re3 0.00177 -0.00008 0.00012
Re4 -0.00182 -0.00001 -0.00023
Re5 0.00058 -0.00013 0.00237
Re6 0.00018 0.00023 -0.00128
Re7 0.00318 0.00012 0.00399
Re8 0.00484 -0.00280 0.00171
Re9 -0.00046 -0.00029 -0.00001
Re10 -0.00299 0.00010 -0.01786
Re11 -0.00065 -0.00025 0.00055
Re12 -0.00691 0.00059 -0.00037
Th1 -0.00100 0.00031 0.00733
Th2 -0.00341 -0.00047 -0.00590
Th3 0.02030 -0.00273 0.00435
Th4 -0.00111 -0.00007 0.00211
Th5 0.00572 -0.00038 -0.00086
Th6 0.00073 0.00032 -0.00235

Mn1 moved by -0.01483 0.00227 0.00000
Mn1 0.11873 -0.01498 -0.00416
Mn2 -0.00160 0.00029 0.00016
Mn3 -0.00033 -0.00228 0.00247
Mn4 0.00024 0.00055 0.00011
Mn5 0.00057 -0.00015 0.00026
Mn6 -0.00007 0.00181 0.00159
Mn7 -0.00574 0.00630 0.00200
Mn8 -0.03342 -0.01693 -0.00129
Mn9 0.00032 0.00016 -0.00125
Mn10 -0.03933 0.01825 -0.00066
Mn11 0.00151 0.00108 0.00047
Mn12 0.00189 -0.00012 -0.00010
Mn13 -0.00033 -0.00004 0.00090
Mn14 0.00183 -0.00153 0.00010
Mn15 -0.00080 -0.00020 -0.00108
Mn16 -0.00147 0.00306 -0.00204
Mn17 -0.01219 -0.00069 -0.01681
Mn18 -0.00206 -0.00243 -0.00221
Re1 0.00408 0.00105 0.01576
Re2 -0.00321 0.00036 -0.00321
Re3 0.00077 -0.00025 0.00174
Re4 -0.00437 -0.00005 -0.00379
Re5 0.00205 -0.00019 0.00261
Re6 -0.00363 0.00044 -0.00171
Re7 0.00301 -0.00007 -0.00021
Re8 -0.00159 0.00209 0.00134
Re9 -0.00087 0.00096 -0.00021
Re10 0.00081 0.00018 0.01586
Re11 0.00208 -0.00045 -0.00036
Re12 -0.00556 0.00053 -0.00184
Th1 -0.00848 0.00067 -0.00868
Th2 0.00443 -0.00043 -0.00442
Th3 -0.02143 0.00385 0.00611
Th4 0.00002 -0.00005 0.00125
Th5 0.00372 -0.00061 0.00229
Th6 0.00042 -0.00018 -0.00099

Mn1 moved by -0.00385 0.00000 0.01450
Mn1 0.03625 -0.00029 -0.12011
Mn2 -0.00169 0.00029 0.00032
Mn3 -0.00026 -0.00291 0.00261
Mn4 -0.00097 0.00059 0.00034
Mn5 -0.00105 0.00000 -0.00009
Mn6 0.00002 0.00248 0.00177
Mn7 -0.00590 0.00015 0.01269
Mn8 -0.01036 -0.00732 -0.00432
Mn9 -0.00218 0.00011 -0.00172
Mn10 -0.01076 0.00783 -0.00399
Mn11 0.00182 0.00123 0.00064
Mn12 0.00253 -0.00011 -0.00037
Mn13 0.00044 0.00001 0.00060
Mn14 0.00222 -0.00173 0.00031
Mn15 -0.00139 -0.00015 -0.00107
Mn16 -0.00007 0.00142 0.00135
Mn17 0.01189 -0.00059 0.01303
Mn18 -0.00031 -0.00100 0.00220
Re1 -0.00079 -0.00058 0.03438
Re2 -0.00176 0.00016 -0.00448
Re3 0.00099 -0.00016 0.00001
Re4 -0.00088 -0.00001 -0.00338
Re5 0.00043 -0.00014 0.00233
Re6 -0.00205 0.00033 -0.00136
Re7 0.00426 0.00002 0.00454
Re8 0.00957 -0.00033 0.01014
Re9 -0.00131 0.00032 -0.00073
Re10 -0.01432 0.00017 0.04197
Re11 0.00054 -0.00034 -0.00032
Re12 -0.00630 0.00056 -0.00178
Th1 0.00123 0.00048 0.01246
Th2 0.00068 -0.00045 -0.00520
Th3 -0.01266 0.00046 0.00505
Th4 -0.00052 -0.00006 0.00162
Th5 0.00425 -0.00049 -0.00027
Th6 -0.00160 0.00007 0.00080

Mn1 moved by 0.00385 0.00000 -0.01450
Mn1 -0.03293 -0.00028 0.11869
Mn2 -0.00186 0.00028 0.00007
Mn3 -0.00046 -0.00219 0.00248
Mn4 0.00047 0.00062 -0.00023
Mn5 0.00106 0.00000 0.00012
Mn6 -0.00020 0.00176 0.00162
Mn7 0.00645 0.00017 -0.01110
Mn8 0.00765 0.00433 0.00419
Mn9 -0.00177 0.00013 0.00206
Mn10 0.00724 -0.00383 0.00456
Mn11 0.00065 0.00174 -0.00039
Mn12 0.00159 -0.00013 0.00009
Mn13 -0.00035 -0.00001 -0.00060
Mn14 0.00106 -0.00225 -0.00076
Mn15 0.00091 -0.00016 -0.00069
Mn16 0.00088 0.00362 -0.00648
Mn17 -0.01130 -0.00062 -0.01305
Mn18 0.00059 -0.00318 -0.00563
Re1 0.01423 -0.00054 -0.03368
Re2 -0.00074 0.00015 -0.00050
Re3 0.00150 -0.00017 0.00189
Re4 -0.00521 -0.00004 -0.00062
Re5 0.00214 -0.00017 0.00264
Re6 -0.00128 0.00034 -0.00158
Re7 0.00189 0.00004 -0.00060
Re8 -0.00619 -0.00034 -0.00690
Re9 -0.00008 0.00038 0.00058
Re10 0.01126 0.00016 -0.04151
Re11 0.00077 -0.00036 0.00051
Re12 -0.00620 0.00056 -0.00042
Th1 -0.01094 0.00050 -0.01404
Th2 0.00024 -0.00044 -0.00518
Th3 0.01165 0.00044 0.00512
Th4 -0.00061 -0.00007 0.00175
Th5 0.00525 -0.00049 0.00161
Th6 0.00264 0.00007 -0.00400

Mn3 moved by 0.00000 0.01500 0.00000
Mn1 0.00149 -0.00035 -0.00065
Mn2 -0.00227 0.00101 -0.00115
Mn3 -0.02674 -0.29297 0.03782
Mn4 0.00988 0.01148 -0.02758
Mn5 -0.00006 -0.00092 0.00182
Mn6 -0.00385 0.19972 0.00222
Mn7 0.00032 0.00032 0.00109
Mn8 -0.00151 -0.00195 -0.00062
Mn9 -0.00258 -0.00051 0.00103
Mn10 -0.00148 0.00228 0.00037
Mn11 0.00151 0.00642 0.00430
Mn12 0.01123 0.01886 -0.02548
Mn13 0.02631 0.01329 -0.00280
Mn14 0.00036 -0.00302 0.00416
Mn15 -0.00061 -0.00031 0.00279
Mn16 0.00033 0.00279 -0.00352
Mn17 -0.00105 -0.00063 -0.00173
Mn18 -0.00156 -0.00085 -0.00189
Re1 0.00512 -0.00081 0.00120
Re2 -0.00292 0.00328 0.00206
Re3 -0.01255 0.01714 -0.00929
Re4 -0.00932 -0.00105 0.00006
Re5 0.01087 0.00502 0.01123
Re6 0.00226 0.00685 0.01012
Re7 0.00272 -0.00014 0.00218
Re8 -0.00059 -0.00030 0.00169
Re9 -0.00190 0.00436 -0.00750
Re10 -0.00101 -0.00022 -0.00109
Re11 0.00214 0.00255 0.00068
Re12 -0.01696 0.00572 -0.00068
Th1 -0.00359 0.00134 -0.00115
Th2 0.00403 -0.00122 -0.00419
Th3 0.00004 0.00056 0.00488
Th4 0.00722 0.00276 0.00006
Th5 0.00404 -0.00057 0.00051
Th6 0.00069 0.00008 -0.00094

Mn3 moved by 0.00000 -0.01500 0.00000
Mn1 0.00206 -0.00024 0.00024
Mn2 -0.00146 -0.00040 0.00134
Mn3 0.02582 0.28802 -0.03368
Mn4 -0.01033 -0.01018 0.02755
Mn5 0.00011 0.00085 -0.00185
Mn6 0.00358 -0.19577 0.00082
Mn7 0.00008 0.00000 0.00063
Mn8 -0.00093 -0.00105 0.00042
Mn9 -0.00154 0.00079 -0.00077
Mn10 -0.00183 0.00172 0.00004
Mn11 0.00106 -0.00325 -0.00383
Mn12 -0.00710 -0.01869 0.02515
Mn13 -0.02636 -0.01342 0.00288
Mn14 0.00290 -0.00105 -0.00419
Mn15 0.00015 0.00000 -0.00447
Mn16 0.00039 0.00240 -0.00154
Mn17 0.00155 -0.00052 0.00163
Mn18 0.00175 -0.00349 -0.00153
Re1 0.00742 -0.00031 0.00101
Re2 0.00042 -0.00302 -0.00709
Re3 0.01528 -0.01768 0.01142
Re4 0.00313 0.00101 -0.00397
Re5 -0.00831 -0.00541 -0.00598
Re6 -0.00543 -0.00619 -0.01269
Re7 0.00339 0.00019 0.00178
Re8 0.00398 -0.00038 0.00125
Re9 0.00067 -0.00369 0.00745
Re10 -0.00153 0.00057 -0.00081
Re11 -0.00068 -0.00308 -0.00036
Re12 0.00416 -0.00473 -0.00147
Th1 -0.00586 -0.00039 -0.00019
Th2 -0.00314 0.00035 -0.00617
Th3 -0.00096 0.00032 0.00547
Th4 -0.00849 -0.00292 0.00315
Th5 0.00555 -0.00041 0.00074
Th6 0.00053 0.00006 -0.00239

Mn3 moved by -0.00385 0.00000 0.01450
Mn1 0.00189 -0.00019 -0.00013
Mn2 -0.00238 0.00328 0.00408
Mn3 0.04312 0.03902 -0.19561
Mn4 -0.01416 -0.02929 0.05337
Mn5 0.00045 0.00035 0.00026
Mn6 0.00104 0.00026 -0.00727
Mn7 -0.00024 0.00039 0.00089
Mn8 -0.00056 -0.00124 0.00072
Mn9 -0.00221 -0.00042 0.00031
Mn10 -0.00109 0.00230 0.00060
Mn11 0.00068 0.00660 0.00401
Mn12 -0.01529 -0.03294 0.05889
Mn13 -0.01512 -0.00436 -0.00015
Mn14 0.00070 -0.00630 -0.00146
Mn15 0.00017 0.00105 -0.00092
Mn16 -0.00073 0.00160 -0.00084
Mn17 0.00128 -0.00064 0.00010
Mn18 0.00019 -0.00236 -0.00110
Re1 0.00599 -0.00014 0.00054
Re2 -0.00013 0.00252 0.00054
Re3 0.01528 -0.01393 0.01524
Re4 -0.00319 0.00081 -0.00204
Re5 0.00986 0.01025 0.02093
Re6 0.00343 0.01597 0.02624
Re7 0.00245 0.00010 0.00207
Re8 0.00266 -0.00029 0.00097
Re9 0.00591 -0.00518 0.00269
Re10 -0.00163 -0.00006 -0.00096
Re11 -0.01611 0.00309 0.00935
Re12 -0.02203 0.01251 0.01170
Th1 -0.00359 -0.00055 -0.00125
Th2 0.00373 -0.00035 -0.00467
Th3 -0.00043 0.00042 0.00481
Th4 -0.00425 -0.00263 -0.00132
Th5 0.00382 0.00020 0.00093
Th6 0.00049 0.00014 -0.00152

Mn3 moved by 0.00385 0.00000 -0.01450
Mn1 0.00168 -0.00037 -0.00027
Mn2 -0.00129 -0.00261 -0.00371
Mn3 -0.04388 -0.04361 0.19983
Mn4 0.01314 0.02924 -0.05133
Mn5 -0.00055 -0.00038 -0.00028
Mn6 -0.00115 0.00351 0.01114
Mn7 0.00065 -0.00006 0.00085
Mn8 -0.00191 -0.00182 -0.00095
Mn9 -0.00189 0.00069 -0.00002
Mn10 -0.00221 0.00175 -0.00016
Mn11 0.00169 -0.00358 -0.00366
Mn12 0.01977 0.03392 -0.06131
Mn13 0.01487 0.00435 0.00019
Mn14 0.00244 0.00220 0.00101
Mn15 -0.00048 -0.00133 -0.00084
Mn16 0.00149 0.00350 -0.00423
Mn17 -0.00075 -0.00057 -0.00028
Mn18 -0.00003 -0.00187 -0.00229
Re1 0.00648 -0.00097 0.00165
Re2 -0.00239 -0.00217 -0.00553
Re3 -0.01206 0.01322 -0.01343
Re4 -0.00306 -0.00095 -0.00192
Re5 -0.00754 -0.01092 -0.01686
Re6 -0.00655 -0.01444 -0.02780
Re7 0.00363 -0.00006 0.00185
Re8 0.00077 -0.00042 0.00193
Re9 -0.00748 0.00595 -0.00280
Re10 -0.00087 0.00038 -0.00089
Re11 0.01676 -0.00344 -0.00860
Re12 0.01035 -0.01193 -0.01446
Th1 -0.00590 0.00155 -0.00014
Th2 -0.00271 -0.00059 -0.00566
Th3 -0.00047 0.00047 0.00554
Th4 0.00299 0.00250 0.00478
Th5 0.00578 -0.00115 0.00045
Th6 0.00068 -0.00001 -0.00182

Mn3 moved by 0.01483 -0.00227 0.00000
Mn1 0.00177 -0.00023 -0.00005
Mn2 0.00031 0.00125 0.00046
Mn3 -0.13523 0.01564 0.00449
Mn4 -0.00220 0.00622 -0.01363
Mn5 0.00045 0.00042 0.00056
Mn6 -0.00461 -0.02405 0.00132
Mn7 0.00045 0.00009 0.00082
Mn8 -0.00067 -0.00157 -0.00013
Mn9 -0.00187 0.00066 0.00031
Mn10 -0.00112 0.00120 0.00103
Mn11 0.00109 -0.00028 -0.00396
Mn12 0.00326 0.00512 -0.01065
Mn13 0.03833 0.02001 -0.00357
Mn14 0.00063 -0.00017 -0.00019
Mn15 0.00042 -0.00014 -0.00294
Mn16 0.00534 0.00256 -0.00221
Mn17 0.00050 -0.00158 -0.00062
Mn18 -0.00046 -0.00076 -0.00177
Re1 0.00644 -0.00022 0.00094
Re2 -0.00065 -0.00246 -0.00137
Re3 0.02498 -0.01856 0.02470
Re4 0.00663 0.00199 -0.00201
Re5 0.00272 0.00709 0.00948
Re6 0.00014 0.00483 0.00928
Re7 0.00324 0.00006 0.00129
Re8 0.00549 -0.00071 0.00209
Re9 0.01060 -0.00879 0.00862
Re10 -0.00125 0.00100 -0.00133
Re11 0.00932 -0.00310 -0.00715
Re12 0.00872 -0.01189 -0.01265
Th1 -0.00614 -0.00031 -0.00072
Th2 -0.00069 -0.00093 -0.00507
Th3 -0.00174 0.00042 0.00536
Th4 0.01845 0.00947 -0.00026
Th5 0.00667 -0.00181 0.00141
Th6 0.00068 -0.00053 -0.00189

Mn3 moved by -0.01483 0.00227 0.00000
Mn1 0.00177 -0.00034 -0.00037
Mn2 -0.00384 -0.00071 -0.00001
Mn3 0.13496 -0.02012 0.00010
Mn4 0.00180 -0.00493 0.01364
Mn5 -0.00042 -0.00039 -0.00059
Mn6 0.00452 0.02835 0.00206
Mn7 -0.00003 0.00023 0.00095
Mn8 -0.00177 -0.00143 -0.00014
Mn9 -0.00219 -0.00045 -0.00008
Mn10 -0.00216 0.00281 -0.00064
Mn11 0.00130 0.00318 0.00413
Mn12 0.00063 -0.00528 0.01026
Mn13 -0.03953 -0.02078 0.00369
Mn14 0.00263 -0.00381 -0.00029
Mn15 -0.00076 -0.00026 0.00112
Mn16 -0.00471 0.00268 -0.00291
Mn17 0.00003 0.00040 0.00050
Mn18 0.00060 -0.00359 -0.00163
Re1 0.00605 -0.00092 0.00126
Re2 -0.00200 0.00280 -0.00354
Re3 -0.02145 0.01747 -0.02175
Re4 -0.01261 -0.00204 -0.00190
Re5 -0.00011 -0.00754 -0.00475
Re6 -0.00344 -0.00403 -0.01204
Re7 0.00288 0.00000 0.00264
Re8 -0.00219 0.00000 0.00087
Re9 -0.01263 0.00994 -0.00903
Re10 -0.00127 -0.00068 -0.00049
Re11 -0.00867 0.00279 0.00786
Re12 -0.02073 0.01273 0.01003
Th1 -0.00338 0.00130 -0.00068
Th2 0.00155 0.00004 -0.00527
Th3 0.00085 0.00048 0.00497
Th4 -0.01902 -0.00939 0.00355
Th5 0.00287 0.00083 -0.00003
Th6 0.00046 0.00066 -0.00146

Mn4 moved by 0.01483 -0.00227 0.00000
Mn1 0.00124 -0.00024 -0.00108
Mn2 0.01105 0.00040 0.01574
Mn3 -0.00200 0.00571 -0.00708
Mn4 -0.18832 0.02624 0.02791
Mn5 -0.00016 0.00009 -0.00019
Mn6 0.00047 -0.00946 -0.01664
Mn7 0.00147 0.00022 0.00030
Mn8 -0.00143 -0.00136 0.00076
Mn9 0.00136 -0.00017 0.00098
Mn10 -0.00162 0.00190 0.00107
Mn11 0.00312 0.01023 -0.01429
Mn12 0.00296 -0.00071 -0.00018
Mn13 0.02191 -0.00062 0.02808
Mn14 0.00542 -0.01580 -0.02400
Mn15 -0.00018 -0.00028 -0.00202
Mn16 0.00055 0.00126 -0.00150
Mn17 0.00170 -0.00080 0.00135
Mn18 -0.00001 -0.00080 -0.00075
Re1 0.00998 -0.00066 0.00350
Re2 0.04311 0.00052 -0.01593
Re3 0.05948 -0.00122 -0.00974
Re4 0.00158 0.00033 -0.00190
Re5 0.00036 0.00002 -0.00332
Re6 0.01469 -0.01014 0.00626
Re7 0.00280 0.00006 0.00300
Re8 0.00191 -0.00025 0.00229
Re9 -0.00217 0.00012 -0.00272
Re10 -0.00115 -0.00002 -0.00123
Re11 0.01542 -0.00569 0.00888
Re12 -0.00574 0.00096 0.00394
Th1 -0.00658 0.00036 -0.00122
Th2 0.00134 -0.00045 -0.00466
Th3 0.00038 0.00043 0.00381
Th4 -0.00021 0.00021 -0.00011
Th5 0.00598 -0.00045 0.00218
Th6 0.00128 0.00007 -0.00152

Mn4 moved by -0.01483 0.00227 0.00000
Mn1 0.00228 -0.00033 0.00067
Mn2 -0.01423 0.00020 -0.01469
Mn3 0.00115 -0.01101 0.01256
Mn4 0.18786 -0.02480 -0.02734
Mn5 0.00026 -0.00010 0.00013
Mn6 -0.00082 0.01378 0.02014
Mn7 -0.00106 0.00009 0.00146
Mn8 -0.00103 -0.00156 -0.00102
Mn9 -0.00556 0.00043 -0.00062
Mn10 -0.00163 0.00203 -0.00063
Mn11 -0.00042 -0.00721 0.01417
Mn12 0.00114 0.00043 -0.00023
Mn13 -0.02233 0.00059 -0.02877
Mn14 -0.00196 0.01184 0.02334
Mn15 -0.00027 -0.00003 0.00018
Mn16 0.00017 0.00381 -0.00369
Mn17 -0.00122 -0.00042 -0.00151
Mn18 0.00023 -0.00343 -0.00271
Re1 0.00244 -0.00043 -0.00145
Re2 -0.04792 -0.00025 0.01171
Re3 -0.05469 0.00097 0.01081
Re4 -0.00754 -0.00038 -0.00205
Re5 0.00211 -0.00033 0.00858
Re6 -0.01815 0.01022 -0.00915
Re7 0.00332 0.00000 0.00106
Re8 0.00145 -0.00041 0.00062
Re9 0.00095 0.00061 0.00270
Re10 -0.00132 0.00034 -0.00071
Re11 -0.01433 0.00537 -0.00899
Re12 -0.00671 0.00013 -0.00583
Th1 -0.00297 0.00062 -0.00018
Th2 -0.00048 -0.00044 -0.00572
Th3 -0.00126 0.00046 0.00647
Th4 -0.00089 -0.00032 0.00334
Th5 0.00360 -0.00053 -0.00081
Th6 -0.00016 0.00006 -0.00184

Mn4 moved by -0.00385 0.00000 0.01450
Mn1 0.00187 -0.00028 0.00029
Mn2 0.01180 0.00029 0.01380
Mn3 -0.01723 -0.03126 0.05305
Mn4 0.07518 0.00062 -0.26544
Mn5 -0.00244 0.00000 -0.00229
Mn6 -0.01698 0.03082 0.05221
Mn7 -0.00073 0.00015 0.00104
Mn8 -0.00106 -0.00099 -0.00020
Mn9 -0.00126 0.00014 -0.00089
Mn10 -0.00147 0.00150 0.00016
Mn11 -0.01425 -0.02990 0.06340
Mn12 0.00194 -0.00013 -0.00337
Mn13 0.02185 0.00002 0.02572
Mn14 -0.01386 0.02937 0.06302
Mn15 0.00113 -0.00015 -0.00187
Mn16 -0.00042 0.00127 -0.00284
Mn17 0.00127 -0.00061 0.00156
Mn18 -0.00068 -0.00084 -0.00198
Re1 0.00318 -0.00055 -0.00055
Re2 -0.02332 0.00016 0.00275
Re3 -0.03202 -0.00015 0.00256
Re4 -0.00265 -0.00002 -0.00086
Re5 0.00604 -0.00016 0.00544
Re6 0.00260 0.00031 -0.00136
Re7 0.00408 0.00003 0.00192
Re8 0.00244 -0.00032 0.00151
Re9 -0.00398 0.00035 -0.00190
Re10 -0.00195 0.00015 -0.00175
Re11 0.01154 -0.00036 -0.00102
Re12 -0.00711 0.00055 -0.00446
Th1 -0.00392 0.00048 -0.00143
Th2 -0.00168 -0.00044 -0.00594
Th3 -0.00099 0.00044 0.00578
Th4 -0.00128 -0.00006 0.00430
Th5 0.00415 -0.00050 0.00157
Th6 0.00020 0.00006 -0.00193

Mn4 moved by 0.00385 0.00000 -0.01450
Mn1 0.00167 -0.00029 -0.00072
Mn2 -0.01504 0.00028 -0.01325
Mn3 0.01732 0.02725 -0.04971
Mn4 -0.07641 0.00059 0.26551
Mn5 0.00232 0.00000 0.00218
Mn6 0.01761 -0.02767 -0.05057
Mn7 0.00115 0.00017 0.00070
Mn8 -0.00136 -0.00200 -0.00006
Mn9 -0.00284 0.00010 0.00118
Mn10 -0.00177 0.00250 0.00028
Mn11 0.01625 0.03186 -0.06104
Mn12 0.00211 -0.00011 0.00286
Mn13 -0.02230 -0.00002 -0.02653
Mn14 0.01667 -0.03234 -0.06136
Mn15 -0.00140 -0.00017 0.00003
Mn16 0.00118 0.00386 -0.00224
Mn17 -0.00078 -0.00060 -0.00171
Mn18 0.00090 -0.00342 -0.00140
Re1 0.00930 -0.00057 0.00275
Re2 0.02055 0.00014 -0.00771
Re3 0.03489 -0.00018 -0.00078
Re4 -0.00347 -0.00004 -0.00299
Re5 -0.00330 -0.00015 -0.00035
Re6 -0.00617 0.00036 -0.00187
Re7 0.00199 0.00003 0.00203
Re8 0.00088 -0.00035 0.00152
Re9 0.00278 0.00036 0.00189
Re10 -0.00052 0.00018 -0.00013
Re11 -0.01004 -0.00034 0.00130
Re12 -0.00575 0.00057 0.00264
Th1 -0.00553 0.00050 0.00001
Th2 0.00260 -0.00045 -0.00444
Th3 0.00013 0.00045 0.00456
Th4 0.00012 -0.00007 -0.00105
Th5 0.00533 -0.00049 -0.00013
Th6 0.00093 0.00007 -0.00140

Mn5 moved by 0.01483 -0.00227 0.00000
Mn1 0.00120 -0.00012 -0.00143
Mn2 -0.00247 0.00045 -0.00106
Mn3 0.00002 -0.00250 0.00310
Mn4 -0.00048 0.00069 -0.00247
Mn5 -0.25592 0.02289 -0.00353
Mn6 0.00035 0.00236 0.00237
Mn7 -0.00128 0.00036 -0.00002
Mn8 0.04540 0.02751 -0.00650
Mn9 0.01840 0.00014 0.02369
Mn10 0.05310 -0.03271 -0.00590
Mn11 0.04902 0.03140 -0.00641
Mn12 0.02287 -0.00006 0.02403
Mn13 0.00210 -0.00085 -0.00277
Mn14 0.05826 -0.03793 -0.00659
Mn15 -0.00170 0.00005 -0.00171
Mn16 0.00074 0.00260 -0.00199
Mn17 0.00005 -0.00049 -0.00251
Mn18 0.00056 -0.00190 -0.00100
Re1 0.00551 -0.00084 0.00330
Re2 -0.00295 -0.00518 0.00519
Re3 0.00126 -0.00006 -0.00001
Re4 -0.00323 -0.00009 -0.00217
Re5 -0.00042 -0.00559 0.01010
Re6 -0.00313 0.00035 -0.00153
Re7 0.00293 -0.00003 0.00181
Re8 0.00028 -0.00033 0.00144
Re9 0.00827 0.00018 -0.01370
Re10 -0.00126 0.00027 -0.00188
Re11 0.00981 -0.00056 -0.01397
Re12 -0.00710 0.00026 0.00122
Th1 -0.00487 0.00036 -0.00049
Th2 0.00053 -0.00049 -0.00556
Th3 -0.00042 0.00041 0.00479
Th4 -0.00061 -0.00003 0.00231
Th5 0.00463 -0.00061 0.00087
Th6 0.00056 0.00010 -0.00102

Mn5 moved by -0.00385 0.00000 0.01450
Mn1 0.00177 -0.00028 -0.00005
Mn2 -0.00190 0.00029 0.00037
Mn3 0.00039 -0.00078 0.00287
Mn4 -0.00046 0.00061 -0.00153
Mn5 0.06298 -0.00005 -0.15049
Mn6 0.00066 0.00034 0.00201
Mn7 0.00137 0.00016 0.00099
Mn8 -0.01961 -0.01041 0.00294
Mn9 0.01776 0.00012 0.02427
Mn10 -0.02001 0.01093 0.00331
Mn11 -0.01710 -0.00753 0.00323
Mn12 0.02259 -0.00012 0.02465
Mn13 -0.00404 0.00001 0.00876
Mn14 -0.01669 0.00704 0.00292
Mn15 0.00089 -0.00016 -0.00075
Mn16 0.00107 0.00438 -0.00221
Mn17 0.00026 -0.00060 -0.00174
Mn18 0.00080 -0.00395 -0.00137
Re1 0.00464 -0.00057 0.00285
Re2 0.00392 0.00016 0.01120
Re3 0.00119 -0.00016 0.00082
Re4 -0.00234 -0.00003 -0.00175
Re5 0.00655 -0.00014 0.01680
Re6 -0.00411 0.00033 0.00088
Re7 0.00380 0.00003 0.00224
Re8 -0.00073 -0.00035 0.00390
Re9 -0.01841 0.00035 0.02335
Re10 -0.00128 0.00017 -0.00109
Re11 -0.01597 -0.00035 0.02186
Re12 -0.00777 0.00055 0.00052
Th1 -0.00472 0.00049 -0.00051
Th2 -0.00035 -0.00045 -0.00563
Th3 -0.00128 0.00044 0.00469
Th4 0.00010 -0.00006 0.00208
Th5 0.00477 -0.00049 0.00082
Th6 0.00129 0.00007 -0.00120

Mn7 moved by 0.01483 -0.00227 0.00000
Mn1 0.00771 -0.00639 -0.00503
Mn2 -0.00121 0.00031 -0.00082
Mn3 -0.00008 -0.00246 0.00213
Mn4 0.00103 0.00067 -0.00055
Mn5 -0.00153 0.00021 0.00076
Mn6 0.00018 0.00199 0.00134
Mn7 -0.11442 0.01566 0.00287
Mn8 0.02485 -0.02411 0.01908
Mn9 0.02740 -0.00034 -0.01296
Mn10 0.01993 0.02159 0.01601
Mn11 0.00103 0.00139 -0.00003
Mn12 0.00180 -0.00023 -0.00079
Mn13 -0.00157 0.00004 -0.00038
Mn14 0.00160 -0.00186 -0.00029
Mn15 -0.00078 -0.00016 -0.00079
Mn16 0.00089 0.00221 -0.00227
Mn17 0.00027 -0.00073 0.00127
Mn18 0.00063 -0.00173 -0.00104
Re1 0.01704 -0.00573 -0.00905
Re2 -0.00078 -0.00013 -0.00259
Re3 -0.00102 -0.00011 0.00158
Re4 -0.00624 -0.00011 -0.00177
Re5 0.00193 -0.00004 0.00331
Re6 -0.00023 0.00038 -0.00090
Re7 0.00449 0.00004 0.00304
Re8 0.00083 -0.00088 0.00023
Re9 0.00017 0.00030 -0.00442
Re10 -0.00225 0.00025 0.00047
Re11 0.00028 -0.00044 0.00129
Re12 -0.00529 0.00057 -0.00132
Th1 0.00113 -0.00056 0.00352
Th2 0.00115 -0.00035 -0.00437
Th3 0.02053 0.00046 -0.01210
Th4 0.00052 -0.00007 0.00102
Th5 0.00331 -0.00031 0.00067
Th6 -0.00330 0.00066 0.00287

Mn7 moved by -0.01483 0.00227 0.00000
Mn1 -0.00416 0.00595 0.00446
Mn2 -0.00234 0.00026 0.00123
Mn3 -0.00062 -0.00265 0.00296
Mn4 -0.00150 0.00054 0.00070
Mn5 0.00146 -0.00020 -0.00076
Mn6 -0.00035 0.00225 0.00204
Mn7 0.11253 -0.01505 -0.00154
Mn8 -0.02650 0.02050 -0.01872
Mn9 -0.03030 0.00059 0.01274
Mn10 -0.02275 -0.01714 -0.01516
Mn11 0.00143 0.00162 0.00024
Mn12 0.00227 -0.00001 0.00051
Mn13 0.00152 -0.00004 0.00035
Mn14 0.00168 -0.00215 -0.00019
Mn15 0.00036 -0.00015 -0.00095
Mn16 -0.00017 0.00291 -0.00284
Mn17 0.00017 -0.00049 -0.00135
Mn18 -0.00045 -0.00251 -0.00236
Re1 -0.00430 0.00429 0.01092
Re2 -0.00173 0.00042 -0.00241
Re3 0.00352 -0.00022 0.00028
Re4 0.00029 0.00004 -0.00221
Re5 0.00071 -0.00025 0.00170
Re6 -0.00316 0.00029 -0.00205
Re7 0.00162 0.00001 0.00085
Re8 0.00252 0.00019 0.00259
Re9 -0.00153 0.00040 0.00419
Re10 -0.00029 0.00008 -0.00233
Re11 0.00112 -0.00027 -0.00112
Re12 -0.00725 0.00055 -0.00086
Th1 -0.01072 0.00163 -0.00505
Th2 -0.00027 -0.00054 -0.00595
Th3 -0.02191 0.00040 0.02299
Th4 -0.00163 -0.00006 0.00232
Th5 0.00619 -0.00066 0.00070
Th6 0.00456 -0.00053 -0.00592

Mn7 moved by -0.00385 0.00000 0.01450
Mn1 -0.00078 -0.00029 0.01270
Mn2 -0.00172 0.00029 0.00034
Mn3 -0.00046 -0.00236 0.00265
Mn4 -0.00115 0.00062 0.00026
Mn5 -0.00046 0.00000 -0.00029
Mn6 -0.00015 0.00193 0.00180
Mn7 0.03153 0.00017 -0.12675
Mn8 0.00670 -0.00769 0.00599
Mn9 -0.02435 0.00012 0.00791
Mn10 0.00628 0.00820 0.00634
Mn11 0.00161 0.00152 0.00000
Mn12 0.00236 -0.00011 -0.00032
Mn13 0.00038 0.00000 -0.00035
Mn14 0.00203 -0.00203 -0.00035
Mn15 0.00002 -0.00017 -0.00113
Mn16 -0.00121 0.00624 -0.00310
Mn17 -0.00085 -0.00060 -0.00169
Mn18 -0.00150 -0.00581 -0.00224
Re1 -0.00684 -0.00054 0.00975
Re2 -0.00174 0.00015 0.00039
Re3 0.00095 -0.00015 0.00016
Re4 -0.00296 -0.00002 -0.00264
Re5 0.00153 -0.00016 0.00325
Re6 -0.00185 0.00033 -0.00146
Re7 0.00154 0.00003 0.00468
Re8 0.01134 -0.00035 0.03577
Re9 -0.00173 0.00035 0.00240
Re10 -0.00188 0.00017 -0.00247
Re11 0.00079 -0.00036 0.00035
Re12 -0.00663 0.00055 -0.00150
Th1 -0.00153 0.00050 0.00237
Th2 -0.00120 -0.00045 -0.00538
Th3 -0.01897 0.00044 0.01151
Th4 -0.00083 -0.00006 0.00194
Th5 0.00615 -0.00050 0.00196
Th6 0.00559 0.00006 0.03713

Mn7 moved by 0.00385 0.00000 -0.01450
Mn1 0.00427 -0.00028 -0.01304
Mn2 -0.00184 0.00028 0.00007
Mn3 -0.00026 -0.00274 0.00243
Mn4 0.00064 0.00060 -0.00010
Mn5 0.00045 0.00000 0.00032
Mn6 -0.00003 0.00232 0.00157
Mn7 -0.03165 0.00015 0.12806
Mn8 -0.00925 0.00483 -0.00631
Mn9 0.02080 0.00012 -0.00765
Mn10 -0.00964 -0.00432 -0.00596
Mn11 0.00087 0.00147 0.00023
Mn12 0.00176 -0.00013 0.00005
Mn13 -0.00035 0.00000 0.00037
Mn14 0.00127 -0.00197 -0.00011
Mn15 -0.00043 -0.00015 -0.00060
Mn16 0.00197 -0.00096 -0.00201
Mn17 0.00132 -0.00061 0.00146
Mn18 0.00172 0.00139 -0.00117
Re1 0.01994 -0.00059 -0.00787
Re2 -0.00094 0.00016 -0.00538
Re3 0.00156 -0.00017 0.00168
Re4 -0.00321 -0.00004 -0.00136
Re5 0.00100 -0.00014 0.00170
Re6 -0.00154 0.00034 -0.00149
Re7 0.00462 0.00003 -0.00080
Re8 -0.00761 -0.00032 -0.03096
Re9 0.00027 0.00035 -0.00253
Re10 -0.00070 0.00016 0.00068
Re11 0.00062 -0.00035 -0.00016
Re12 -0.00590 0.00057 -0.00074
Th1 -0.00805 0.00048 -0.00372
Th2 0.00209 -0.00044 -0.00496
Th3 0.01781 0.00046 -0.00115
Th4 -0.00029 -0.00007 0.00139
Th5 0.00335 -0.00048 -0.00054
Th6 -0.00463 0.00007 -0.04141

Mn8 moved by 0.00000 0.01500 0.00000
Mn1 0.01844 0.00272 -0.00188
Mn2 -0.00133 0.00043 0.00007
Mn3 -0.00049 -0.00299 0.00278
Mn4 -0.00017 0.00047 0.00058
Mn5 0.03257 0.01936 -0.00057
Mn6 0.00068 0.00238 0.00159
Mn7 -0.02105 0.00998 -0.01114
Mn8 -0.04004 -0.26891 0.03376
Mn9 0.00251 0.01155 -0.02542
Mn10 -0.00389 0.17435 -0.00661
Mn11 0.00205 0.00262 -0.00036
Mn12 -0.00002 0.00025 -0.00174
Mn13 0.00006 -0.00061 0.00284
Mn14 -0.00028 -0.00203 0.00030
Mn15 -0.00037 -0.00027 -0.00088
Mn16 -0.00067 0.00742 0.00233
Mn17 0.01171 0.01609 -0.02880
Mn18 -0.00158 -0.00315 0.00209
Re1 0.01701 0.01320 0.01905
Re2 -0.00527 0.00205 0.00177
Re3 0.00112 -0.00024 0.00174
Re4 -0.00372 0.00026 -0.00255
Re5 -0.00039 0.00217 -0.00309
Re6 -0.00256 0.00014 -0.00175
Re7 0.00321 -0.00065 0.00200
Re8 -0.00886 -0.00071 0.00555
Re9 0.01208 0.00597 0.00586
Re10 -0.00175 0.00452 -0.00122
Re11 -0.00034 0.00318 0.00335
Re12 -0.00749 0.00122 -0.00147
Th1 -0.00480 0.00033 0.00022
Th2 0.00116 -0.00046 -0.00512
Th3 -0.00108 0.00030 0.00455
Th4 -0.00038 -0.00007 0.00150
Th5 0.00468 -0.00035 0.00062
Th6 -0.00073 -0.00053 0.00006

Mn8 moved by 0.00000 -0.01500 0.00000
Mn1 -0.01446 -0.00312 0.00144
Mn2 -0.00222 0.00013 0.00036
Mn3 -0.00022 -0.00209 0.00225
Mn4 -0.00033 0.00074 -0.00051
Mn5 -0.03294 -0.01937 0.00060
Mn6 -0.00087 0.00183 0.00177
Mn7 0.02110 -0.00955 0.01302
Mn8 0.03757 0.26505 -0.03331
Mn9 -0.00712 -0.01121 0.02628
Mn10 0.00064 -0.16938 0.00743
Mn11 0.00044 0.00045 0.00059
Mn12 0.00407 -0.00047 0.00151
Mn13 -0.00011 0.00070 -0.00283
Mn14 0.00361 -0.00201 -0.00076
Mn15 -0.00009 -0.00002 -0.00086
Mn16 0.00135 -0.00224 -0.00768
Mn17 -0.01107 -0.01771 0.02903
Mn18 0.00178 -0.00120 -0.00581
Re1 -0.00445 -0.01452 -0.01776
Re2 0.00289 -0.00193 -0.00713
Re3 0.00137 -0.00008 0.00002
Re4 -0.00237 -0.00036 -0.00139
Re5 0.00269 -0.00246 0.00794
Re6 -0.00076 0.00056 -0.00127
Re7 0.00296 0.00069 0.00200
Re8 0.01238 0.00010 -0.00299
Re9 -0.01320 -0.00523 -0.00584
Re10 -0.00074 -0.00409 -0.00075
Re11 0.00172 -0.00393 -0.00307
Re12 -0.00505 -0.00003 -0.00068
Th1 -0.00459 0.00062 -0.00153
Th2 -0.00023 -0.00044 -0.00524
Th3 0.00022 0.00054 0.00581
Th4 -0.00082 -0.00005 0.00186
Th5 0.00484 -0.00064 0.00080
Th6 0.00203 0.00073 -0.00328

Mn8 moved by -0.00385 0.00000 0.01450
Mn1 -0.00634 -0.00615 -0.00429
Mn2 -0.00205 0.00027 0.00048
Mn3 -0.00056 -0.00294 0.00315
Mn4 0.00060 0.00026 0.00021
Mn5 -0.01927 -0.00644 0.00283
Mn6 0.00063 0.00201 0.00211
Mn7 0.01076 -0.00670 0.00767
Mn8 0.05672 0.04052 -0.19328
Mn9 -0.01131 -0.03408 0.05498
Mn10 -0.00172 0.00843 -0.00758
Mn11 -0.00058 0.00083 0.00071
Mn12 0.00294 0.00021 -0.00058
Mn13 -0.00034 0.00091 0.00165
Mn14 0.00185 -0.00303 -0.00139
Mn15 -0.00029 0.00000 -0.00109
Mn16 -0.00289 0.00645 0.00048
Mn17 -0.01924 -0.03307 0.06225
Mn18 0.00103 -0.00649 -0.00235
Re1 0.01939 0.01494 0.02110
Re2 -0.01894 0.00580 0.00819
Re3 0.00130 -0.00047 0.00023
Re4 -0.00324 -0.00005 -0.00171
Re5 0.00863 -0.00494 0.00568
Re6 -0.00155 0.00046 -0.00172
Re7 0.00221 -0.00097 0.00088
Re8 -0.01538 0.00576 0.01956
Re9 0.00492 0.01138 0.01496
Re10 -0.00377 0.00300 0.00247
Re11 0.00038 0.00333 0.00364
Re12 -0.00504 0.00038 -0.00147
Th1 -0.00338 0.00089 -0.00023
Th2 0.00047 -0.00103 -0.00508
Th3 -0.00068 0.00107 0.00530
Th4 -0.00053 -0.00025 0.00159
Th5 0.00407 -0.00032 0.00085
Th6 0.00119 0.00004 -0.00019

Mn8 moved by 0.00385 0.00000 -0.01450
Mn1 0.01022 0.00580 0.00382
Mn2 -0.00150 0.00029 -0.00010
Mn3 -0.00015 -0.00209 0.00195
Mn4 -0.00114 0.00096 -0.00004
Mn5 0.01985 0.00648 -0.00270
Mn6 -0.00078 0.00222 0.00127
Mn7 -0.01075 0.00707 -0.00610
Mn8 -0.05960 -0.04424 0.19332
Mn9 0.00751 0.03573 -0.05646
Mn10 -0.00131 -0.00395 0.00768
Mn11 0.00303 0.00216 -0.00050
Mn12 0.00114 -0.00050 0.00036
Mn13 0.00044 -0.00095 -0.00173
Mn14 0.00154 -0.00100 0.00098
Mn15 -0.00018 -0.00033 -0.00064
Mn16 0.00378 -0.00129 -0.00568
Mn17 0.01919 0.03056 -0.06008
Mn18 -0.00088 0.00227 -0.00087
Re1 -0.00718 -0.01690 -0.01992
Re2 0.01717 -0.00587 -0.01409
Re3 0.00118 0.00012 0.00166
Re4 -0.00283 0.00000 -0.00225
Re5 -0.00602 0.00474 -0.00079
Re6 -0.00184 0.00022 -0.00117
Re7 0.00392 0.00100 0.00309
Re8 0.01789 -0.00603 -0.01589
Re9 -0.00614 -0.01015 -0.01428
Re10 0.00122 -0.00263 -0.00433
Re11 0.00091 -0.00413 -0.00352
Re12 -0.00745 0.00075 -0.00074
Th1 -0.00617 0.00008 -0.00118
Th2 0.00042 0.00012 -0.00526
Th3 -0.00028 -0.00018 0.00504
Th4 -0.00065 0.00012 0.00177
Th5 0.00547 -0.00064 0.00055
Th6 -0.00003 0.00019 -0.00317

Mn8 moved by 0.01483 -0.00227 0.00000
Mn1 0.03443 0.01787 0.00030
Mn2 -0.00207 0.00055 0.00077
Mn3 0.00017 -0.00278 0.00334
Mn4 -0.00038 0.00135 0.00011
Mn5 0.04704 0.02517 -0.00502
Mn6 0.00037 0.00190 0.00245
Mn7 0.02633 -0.01518 0.01680
Mn8 -0.15951 0.00043 0.01069
Mn9 -0.00364 0.00415 -0.00954
Mn10 -0.01062 -0.02150 -0.00146
Mn11 0.00647 0.00207 -0.00022
Mn12 0.00216 -0.00036 -0.00097
Mn13 0.00055 -0.00019 -0.00014
Mn14 0.00106 -0.00002 -0.00037
Mn15 -0.00032 0.00036 -0.00052
Mn16 0.00044 0.00209 -0.00386
Mn17 0.00128 0.00312 -0.01049
Mn18 -0.00084 -0.00074 -0.00350
Re1 0.01204 0.00016 0.00512
Re2 0.01302 -0.00631 -0.01238
Re3 0.00156 -0.00028 0.00064
Re4 -0.00266 -0.00063 -0.00155
Re5 0.01302 -0.00947 0.01077
Re6 -0.00066 0.00003 -0.00197
Re7 0.00417 0.00083 0.00265
Re8 0.01694 -0.00273 -0.00918
Re9 0.00021 0.00797 0.00950
Re10 0.00007 -0.00487 -0.00216
Re11 0.00195 -0.00295 0.00151
Re12 -0.00214 0.00024 -0.00070
Th1 -0.00440 0.00019 -0.00164
Th2 0.00027 -0.00006 -0.00510
Th3 -0.00181 0.00040 0.00612
Th4 -0.00042 0.00020 0.00171
Th5 0.00466 0.00003 0.00061
Th6 0.00128 -0.00105 -0.00233

Mn8 moved by -0.01483 0.00227 0.00000
Mn1 -0.03193 -0.01930 -0.00072
Mn2 -0.00148 0.00002 -0.00036
Mn3 -0.00088 -0.00235 0.00177
Mn4 -0.00017 -0.00012 0.00002
Mn5 -0.04592 -0.02427 0.00502
Mn6 -0.00049 0.00235 0.00100
Mn7 -0.02705 0.01612 -0.01566
Mn8 0.15784 -0.00347 -0.01081
Mn9 -0.00080 -0.00430 0.01037
Mn10 0.00705 0.02589 0.00173
Mn11 -0.00392 0.00081 0.00051
Mn12 0.00194 0.00012 0.00071
Mn13 -0.00060 0.00015 0.00013
Mn14 0.00229 -0.00386 -0.00008
Mn15 -0.00012 -0.00067 -0.00121
Mn16 0.00029 0.00311 -0.00126
Mn17 -0.00076 -0.00445 0.01056
Mn18 0.00101 -0.00353 0.00012
Re1 0.00047 -0.00135 -0.00347
Re2 -0.01499 0.00621 0.00680
Re3 0.00095 -0.00002 0.00121
Re4 -0.00350 0.00057 -0.00240
Re5 -0.00977 0.00875 -0.00546
Re6 -0.00274 0.00063 -0.00099
Re7 0.00192 -0.00079 0.00128
Re8 -0.01417 0.00223 0.01267
Re9 -0.00171 -0.00726 -0.00957
Re10 -0.00252 0.00530 0.00028
Re11 -0.00047 0.00223 -0.00141
Re12 -0.01031 0.00093 -0.00152
Th1 -0.00507 0.00079 0.00037
Th2 0.00067 -0.00084 -0.00524
Th3 0.00092 0.00051 0.00417
Th4 -0.00071 -0.00033 0.00162
Th5 0.00484 -0.00102 0.00077
Th6 -0.00010 0.00119 -0.00095

Mn9 moved by 0.01483 -0.00227 0.00000
Mn1 -0.00066 -0.00031 -0.00103
Mn2 -0.00163 0.00028 0.00071
Mn3 -0.00033 -0.00301 0.00247
Mn4 0.00331 0.00030 0.00178
Mn5 0.02079 0.00004 0.02639
Mn6 0.00006 0.00278 0.00149
Mn7 0.02841 -0.00032 -0.01428
Mn8 -0.00274 0.00164 -0.00497
Mn9 -0.14271 0.02539 0.02301
Mn10 -0.00128 -0.00454 -0.01493
Mn11 0.00104 -0.00057 0.00097
Mn12 0.00297 -0.00018 0.00119
Mn13 0.00150 -0.00008 0.00080
Mn14 0.00135 -0.00004 0.00070
Mn15 -0.00045 -0.00027 -0.00061
Mn16 0.00171 0.00884 -0.01481
Mn17 0.00114 -0.00117 0.00008
Mn18 0.00394 -0.01410 -0.02389
Re1 0.02732 -0.01048 0.01093
Re2 0.00981 -0.00537 0.00777
Re3 0.00065 -0.00014 -0.00006
Re4 -0.00247 0.00001 -0.00045
Re5 0.00201 -0.00063 -0.00016
Re6 0.00130 0.00028 -0.00056
Re7 0.00127 0.00007 0.00193
Re8 -0.00078 -0.00003 0.00683
Re9 0.00142 0.00042 -0.00773
Re10 0.00081 0.00061 0.00008
Re11 0.03190 -0.00024 -0.01262
Re12 -0.00594 0.00064 -0.00100
Th1 -0.00371 0.00062 -0.00136
Th2 0.00000 -0.00036 -0.00655
Th3 0.00156 0.00033 0.00435
Th4 -0.00003 -0.00006 0.00155
Th5 0.00292 -0.00045 0.00123
Th6 0.01555 0.00007 0.01074

Mn9 moved by -0.01483 0.00227 0.00000
Mn1 0.00415 -0.00026 0.00066
Mn2 -0.00193 0.00029 -0.00032
Mn3 -0.00035 -0.00218 0.00262
Mn4 -0.00361 0.00089 -0.00167
Mn5 -0.02047 -0.00001 -0.02582
Mn6 -0.00021 0.00154 0.00190
Mn7 -0.02929 0.00060 0.01659
Mn8 0.00045 -0.00445 0.00425
Mn9 0.13771 -0.02521 -0.02229
Mn10 -0.00177 0.00842 0.01517
Mn11 0.00138 0.00359 -0.00068
Mn12 0.00110 -0.00008 -0.00150
Mn13 -0.00149 0.00009 -0.00073
Mn14 0.00187 -0.00398 -0.00112
Mn15 0.00002 -0.00005 -0.00110
Mn16 -0.00123 -0.00361 0.00986
Mn17 -0.00068 -0.00003 -0.00022
Mn18 -0.00396 0.00967 0.02042
Re1 -0.01497 0.00976 -0.00870
Re2 -0.01182 0.00529 -0.01270
Re3 0.00184 -0.00019 0.00193
Re4 -0.00363 -0.00007 -0.00354
Re5 0.00051 0.00030 0.00507
Re6 -0.00463 0.00039 -0.00233
Re7 0.00485 -0.00001 0.00202
Re8 0.00412 -0.00063 -0.00377
Re9 -0.00274 0.00030 0.00726
Re10 -0.00331 -0.00025 -0.00199
Re11 -0.02883 -0.00041 0.01227
Re12 -0.00656 0.00048 -0.00117
Th1 -0.00570 0.00036 0.00000
Th2 0.00093 -0.00054 -0.00381
Th3 -0.00249 0.00056 0.00596
Th4 -0.00111 -0.00007 0.00178
Th5 0.00660 -0.00054 0.00015
Th6 -0.01472 0.00004 -0.01446

Mn9 moved by -0.00385 0.00000 0.01450
Mn1 0.00398 -0.00029 -0.00151
Mn2 -0.00183 0.00029 -0.00016
Mn3 -0.00007 -0.00159 0.00282
Mn4 -0.00037 0.00060 -0.00122
Mn5 0.01814 0.00001 0.02418
Mn6 0.00019 0.00116 0.00196
Mn7 -0.02025 0.00016 0.00937
Mn8 -0.01478 -0.02815 0.05536
Mn9 0.05614 0.00015 -0.25627
Mn10 -0.01521 0.02867 0.05574
Mn11 0.00025 0.00047 -0.00087
Mn12 0.00311 -0.00012 0.00152
Mn13 0.00071 -0.00001 -0.00253
Mn14 0.00068 -0.00098 -0.00121
Mn15 -0.00079 -0.00016 -0.00127
Mn16 -0.01407 -0.02367 0.05736
Mn17 0.00005 -0.00063 -0.00325
Mn18 -0.01436 0.02409 0.05822
Re1 0.00805 -0.00057 -0.00096
Re2 0.00325 0.00014 -0.00270
Re3 0.00223 -0.00015 0.00092
Re4 -0.00428 -0.00003 -0.00240
Re5 -0.00078 -0.00015 0.00179
Re6 -0.00292 0.00034 -0.00308
Re7 0.00387 0.00003 0.00313
Re8 0.00133 -0.00034 -0.00159
Re9 0.00248 0.00035 0.00059
Re10 0.00105 0.00015 -0.00267
Re11 -0.01426 -0.00036 0.00531
Re12 -0.00548 0.00055 -0.00090
Th1 -0.00501 0.00047 -0.00054
Th2 0.00141 -0.00044 -0.00445
Th3 -0.00179 0.00045 0.00389
Th4 -0.00062 -0.00007 0.00175
Th5 0.00439 -0.00048 0.00038
Th6 0.00553 0.00007 0.00331

Mn9 moved by 0.00385 0.00000 -0.01450
Mn1 -0.00020 -0.00028 0.00105
Mn2 -0.00169 0.00028 0.00059
Mn3 -0.00068 -0.00359 0.00223
Mn4 -0.00013 0.00061 0.00133
Mn5 -0.01781 -0.00001 -0.02356
Mn6 -0.00040 0.00315 0.00139
Mn7 0.01986 0.00016 -0.00753
Mn8 0.01195 0.02428 -0.05397
Mn9 -0.06084 0.00009 0.25667
Mn10 0.01156 -0.02379 -0.05365
Mn11 0.00228 0.00256 0.00109
Mn12 0.00096 -0.00012 -0.00176
Mn13 -0.00059 0.00001 0.00262
Mn14 0.00266 -0.00306 0.00073
Mn15 0.00036 -0.00016 -0.00044
Mn16 0.01521 0.02997 -0.06437
Mn17 0.00049 -0.00059 0.00304
Mn18 0.01496 -0.02953 -0.06352
Re1 0.00463 -0.00055 0.00321
Re2 -0.00584 0.00016 -0.00266
Re3 0.00023 -0.00018 0.00092
Re4 -0.00181 -0.00003 -0.00155
Re5 0.00314 -0.00016 0.00319
Re6 -0.00038 0.00033 0.00020
Re7 0.00231 0.00003 0.00079
Re8 0.00233 -0.00033 0.00441
Re9 -0.00403 0.00035 -0.00067
Re10 -0.00369 0.00017 0.00086
Re11 0.01570 -0.00034 -0.00517
Re12 -0.00697 0.00057 -0.00131
Th1 -0.00437 0.00051 -0.00077
Th2 -0.00050 -0.00045 -0.00592
Th3 0.00088 0.00044 0.00646
Th4 -0.00055 -0.00006 0.00158
Th5 0.00512 -0.00050 0.00105
Th6 -0.00415 0.00006 -0.00656

Mn13 moved by 0.01483 -0.00227 0.00000
Mn1 0.00212 -0.00025 0.00029
Mn2 -0.00147 0.00032 0.00068
Mn3 0.03968 0.02183 -0.00168
Mn4 0.02205 0.00004 0.02890
Mn5 0.00210 -0.00085 -0.00358
Mn6 0.04708 -0.02641 -0.00209
Mn7 -0.00132 0.00021 0.00082
Mn8 -0.00057 -0.00134 -0.00050
Mn9 -0.00054 0.00004 0.00123
Mn10 -0.00105 0.00203 0.00013
Mn11 0.00183 0.00170 -0.00026
Mn12 0.00353 -0.00020 0.00090
Mn13 -0.23254 0.02112 -0.01753
Mn14 0.00216 -0.00201 -0.00032
Mn15 -0.00177 -0.00011 -0.00090
Mn16 0.03929 0.02619 -0.00665
Mn17 0.02219 -0.00124 0.02799
Mn18 0.04560 -0.02967 -0.00532
Re1 0.00608 -0.00060 -0.00035
Re2 0.00541 -0.00010 -0.01640
Re3 0.00199 0.00003 0.00127
Re4 -0.00313 -0.00005 -0.00146
Re5 0.00819 -0.00041 -0.01188
Re6 -0.00173 -0.00036 -0.00523
Re7 0.00304 0.00001 0.00248
Re8 0.00173 -0.00103 -0.00229
Re9 -0.00220 -0.00440 0.00773
Re10 -0.00056 0.00032 -0.00053
Re11 -0.00091 -0.00515 0.00777
Re12 -0.00638 0.00050 -0.00256
Th1 -0.00450 0.00053 -0.00105
Th2 0.00017 -0.00040 -0.00505
Th3 -0.00070 0.00051 0.00534
Th4 -0.00053 -0.00025 0.00154
Th5 0.00500 -0.00045 0.00032
Th6 0.00066 -0.00011 -0.00178

Mn13 moved by -0.00385 0.00000 0.01450
Mn1 0.00074 -0.00029 0.00003
Mn2 -0.00275 0.00028 0.00043
Mn3 -0.01548 -0.01203 0.00235
Mn4 0.02215 0.00061 0.02648
Mn5 -0.00325 0.00000 0.00897
Mn6 -0.01523 0.01161 0.00151
Mn7 0.00027 0.00016 0.00041
Mn8 -0.00113 0.00126 0.00173
Mn9 -0.00163 0.00011 -0.00255
Mn10 -0.00156 -0.00075 0.00207
Mn11 0.00140 0.00418 0.00192
Mn12 0.00235 -0.00013 -0.00276
Mn13 0.04322 -0.00003 -0.16178
Mn14 0.00179 -0.00468 0.00156
Mn15 -0.00017 -0.00016 -0.00130
Mn16 -0.01474 -0.00698 -0.00275
Mn17 0.02194 -0.00060 0.02574
Mn18 -0.01503 0.00742 -0.00188
Re1 0.00499 -0.00056 0.00467
Re2 -0.02033 0.00015 0.02274
Re3 0.00312 -0.00014 0.00048
Re4 -0.00262 -0.00003 -0.00190
Re5 -0.01672 -0.00015 0.02592
Re6 -0.00266 0.00033 0.00327
Re7 0.00351 0.00003 0.00210
Re8 0.00070 -0.00035 0.00635
Re9 0.00562 0.00036 0.01638
Re10 0.00076 0.00019 -0.00146
Re11 0.00712 -0.00034 0.01700
Re12 -0.00761 0.00056 0.00244
Th1 -0.00558 0.00048 -0.00081
Th2 0.00101 -0.00044 -0.00497
Th3 0.00010 0.00045 0.00540
Th4 0.00025 -0.00007 0.00250
Th5 0.00395 -0.00051 0.00056
Th6 0.00150 0.00006 -0.00085

Re1 moved by 0.01483 -0.00227 0.00000
Mn1 0.00387 -0.00191 -0.00701
Mn2 -0.00247 0.00035 -0.00002
Mn3 -0.00039 -0.00367 0.00223
Mn4 0.00362 0.00049 -0.00214
Mn5 -0.00079 -0.00028 -0.00174
Mn6 -0.00002 0.00332 0.00153
Mn7 0.01079 -0.00476 -0.00984
Mn8 0.00571 0.00714 0.01305
Mn9 0.01932 -0.01025 0.00764
Mn10 0.00612 -0.01085 0.01865
Mn11 0.00526 0.00015 0.00246
Mn12 0.00233 -0.00005 0.00073
Mn13 -0.00009 -0.00007 -0.00136
Mn14 0.00561 -0.00084 0.00204
Mn15 0.00076 -0.00014 -0.00099
Mn16 0.01555 -0.00890 -0.01751
Mn17 0.00067 -0.00016 -0.00062
Mn18 0.01165 0.00772 -0.01365
Re1 -0.16103 0.02622 -0.01942
Re2 0.05087 0.00017 0.00700
Re3 -0.00021 -0.00020 0.00185
Re4 0.00018 -0.00010 -0.00264
Re5 0.00178 -0.00022 0.00298
Re6 -0.00015 0.00034 -0.00216
Re7 0.00276 -0.00003 0.00785
Re8 0.00891 -0.00070 0.00257
Re9 -0.00125 0.00070 0.00165
Re10 0.00209 0.00023 0.00281
Re11 0.00190 -0.00041 0.00003
Re12 -0.00524 0.00061 -0.00214
Th1 0.00893 -0.00037 0.00108
Th2 -0.00178 -0.00044 -0.00417
Th3 -0.00276 0.00066 0.00312
Th4 -0.00370 -0.00013 -0.00071
Th5 0.00640 -0.00026 0.00281
Th6 0.00478 -0.00337 0.00402

Re1 moved by -0.01483 0.00227 0.00000
Mn1 -0.00067 0.00136 0.00715
Mn2 -0.00113 0.00023 0.00045
Mn3 -0.00034 -0.00147 0.00288
Mn4 -0.00392 0.00072 0.00212
Mn5 0.00080 0.00027 0.00188
Mn6 -0.00016 0.00097 0.00187
Mn7 -0.01055 0.00528 0.01188
Mn8 -0.00823 -0.00987 -0.01285
Mn9 -0.02296 0.00993 -0.00708
Mn10 -0.00956 0.01453 -0.01765
Mn11 -0.00262 0.00275 -0.00216
Mn12 0.00172 -0.00018 -0.00096
Mn13 0.00021 0.00006 0.00140
Mn14 -0.00215 -0.00308 -0.00242
Mn15 -0.00119 -0.00017 -0.00077
Mn16 -0.01422 0.01356 0.01152
Mn17 -0.00030 -0.00103 0.00051
Mn18 -0.01109 -0.01156 0.00960
Re1 0.17082 -0.02701 0.02064
Re2 -0.05085 0.00021 -0.01108
Re3 0.00282 -0.00012 0.00008
Re4 -0.00635 0.00006 -0.00154
Re5 0.00088 -0.00006 0.00206
Re6 -0.00321 0.00032 -0.00077
Re7 0.00336 0.00007 -0.00404
Re8 -0.00545 -0.00002 0.00058
Re9 -0.00017 -0.00002 -0.00202
Re10 -0.00455 0.00013 -0.00498
Re11 -0.00073 -0.00025 -0.00004
Re12 -0.00726 0.00050 -0.00014
Th1 -0.01953 0.00135 -0.00234
Th2 0.00276 -0.00047 -0.00619
Th3 0.00187 0.00024 0.00723
Th4 0.00255 0.00000 0.00417
Th5 0.00313 -0.00074 -0.00137
Th6 -0.00374 0.00353 -0.00762

Re1 moved by -0.00385 0.00000 0.01450
Mn1 -0.01399 -0.00029 0.03265
Mn2 -0.00089 0.00027 -0.00021
Mn3 -0.00050 -0.00215 0.00205
Mn4 0.00121 0.00060 -0.00038
Mn5 0.00246 -0.00001 0.00274
Mn6 -0.00026 0.00173 0.00118
Mn7 -0.01261 0.00014 0.01003
Mn8 0.00388 0.01396 0.01875
Mn9 0.00205 0.00011 -0.00120
Mn10 0.00347 -0.01343 0.01913
Mn11 0.00053 0.00148 -0.00076
Mn12 0.00200 -0.00010 -0.00014
Mn13 -0.00136 0.00000 0.00346
Mn14 0.00093 -0.00198 -0.00112
Mn15 -0.00070 -0.00015 -0.00130
Mn16 -0.01374 0.00563 0.01053
Mn17 0.00487 -0.00063 -0.00208
Mn18 -0.01401 -0.00520 0.01140
Re1 0.02962 -0.00055 -0.12525
Re2 -0.00205 0.00018 -0.00019
Re3 0.00266 -0.00014 0.00113
Re4 -0.00478 -0.00005 -0.00429
Re5 -0.00038 -0.00017 0.00594
Re6 -0.00164 0.00030 -0.00178
Re7 0.00570 0.00002 0.00388
Re8 -0.00024 -0.00033 0.00193
Re9 -0.00031 0.00036 0.00299
Re10 0.00070 0.00016 -0.00797
Re11 0.00011 -0.00035 0.00306
Re12 -0.00751 0.00056 -0.00020
Th1 -0.00244 0.00047 0.00294
Th2 -0.00076 -0.00044 -0.00514
Th3 0.00438 0.00045 0.00492
Th4 -0.00020 -0.00008 0.00238
Th5 0.00569 -0.00045 0.00210
Th6 0.00811 0.00009 0.00882

Re1 moved by 0.00385 0.00000 -0.01450
Mn1 0.01653 -0.00029 -0.03127
Mn2 -0.00267 0.00030 0.00065
Mn3 -0.00020 -0.00292 0.00311
Mn4 -0.00167 0.00061 0.00053
Mn5 -0.00237 0.00001 -0.00275
Mn6 0.00010 0.00247 0.00228
Mn7 0.01247 0.00017 -0.00805
Mn8 -0.00612 -0.01608 -0.01787
Mn9 -0.00614 0.00013 0.00168
Mn10 -0.00652 0.01656 -0.01755
Mn11 0.00187 0.00161 0.00096
Mn12 0.00200 -0.00013 -0.00015
Mn13 0.00141 0.00000 -0.00361
Mn14 0.00229 -0.00212 0.00062
Mn15 0.00026 -0.00017 -0.00048
Mn16 0.01515 -0.00055 -0.01657
Mn17 -0.00442 -0.00057 0.00220
Mn18 0.01488 0.00097 -0.01573
Re1 -0.01737 -0.00057 0.12461
Re2 -0.00032 0.00013 -0.00446
Re3 -0.00015 -0.00019 0.00074
Re4 -0.00124 -0.00001 0.00018
Re5 0.00301 -0.00013 -0.00075
Re6 -0.00184 0.00037 -0.00120
Re7 0.00027 0.00004 0.00010
Re8 0.00361 -0.00034 0.00120
Re9 -0.00091 0.00035 -0.00314
Re10 -0.00309 0.00016 0.00549
Re11 0.00131 -0.00035 -0.00296
Re12 -0.00503 0.00056 -0.00207
Th1 -0.00758 0.00052 -0.00421
Th2 0.00176 -0.00045 -0.00518
Th3 -0.00517 0.00045 0.00536
Th4 -0.00092 -0.00006 0.00105
Th5 0.00383 -0.00053 -0.00065
Th6 -0.00700 0.00004 -0.01210

Re2 moved by 0.01483 -0.00227 0.00000
Mn1 0.00363 -0.00052 -0.00016
Mn2 -0.00254 0.00030 -0.00086
Mn3 0.00034 -0.00466 0.00358
Mn4 0.04649 0.00103 -0.01054
Mn5 -0.00166 -0.00540 0.00486
Mn6 -0.00002 0.00327 0.00329
Mn7 0.00063 -0.00014 0.00062
Mn8 0.01268 -0.00563 -0.01534
Mn9 0.00856 -0.00502 0.00758
Mn10 0.01050 0.00562 -0.01380
Mn11 0.01412 -0.00050 0.01199
Mn12 0.00286 -0.00055 -0.00201
Mn13 0.00691 -0.00027 -0.01734
Mn14 0.01174 -0.00076 0.00926
Mn15 0.00044 -0.00004 -0.00046
Mn16 0.00203 0.01119 0.00504
Mn17 -0.00054 -0.00046 0.00448
Mn18 0.00419 -0.01227 0.00982
Re1 0.05550 -0.00062 0.01321
Re2 -0.18985 0.01866 -0.00653
Re3 -0.00123 -0.00043 0.00177
Re4 -0.00234 0.00006 -0.00268
Re5 0.00216 -0.00103 -0.00110
Re6 -0.00011 -0.00015 -0.00180
Re7 0.00480 0.00010 0.00349
Re8 0.00116 -0.00048 -0.00077
Re9 0.00087 -0.00041 0.00158
Re10 -0.00327 0.00038 -0.00298
Re11 0.01183 -0.00134 -0.00369
Re12 -0.00578 0.00047 -0.00275
Th1 -0.00473 0.00039 -0.00016
Th2 0.00164 -0.00061 -0.00669
Th3 0.00127 0.00045 0.00596
Th4 0.00088 0.00002 0.00229
Th5 0.00414 -0.00048 0.00089
Th6 0.00272 -0.00018 -0.00003

Re2 moved by -0.01483 0.00227 0.00000
Mn1 -0.00017 -0.00005 -0.00013
Mn2 -0.00107 0.00025 0.00128
Mn3 -0.00117 -0.00040 0.00160
Mn4 -0.04455 0.00025 0.01017
Mn5 0.00173 0.00538 -0.00494
Mn6 -0.00023 0.00093 0.00018
Mn7 -0.00031 0.00046 0.00120
Mn8 -0.01592 0.00303 0.01584
Mn9 -0.01307 0.00567 -0.00747
Mn10 -0.01440 -0.00186 0.01475
Mn11 -0.01088 0.00324 -0.01115
Mn12 0.00135 0.00032 0.00160
Mn13 -0.00668 0.00025 0.01694
Mn14 -0.00796 -0.00306 -0.00937
Mn15 -0.00078 -0.00028 -0.00133
Mn16 -0.00122 -0.00618 -0.01030
Mn17 0.00120 -0.00075 -0.00461
Mn18 -0.00401 0.00823 -0.01352
Re1 -0.04623 -0.00060 -0.01203
Re2 0.18786 -0.01874 0.00300
Re3 0.00367 0.00011 0.00016
Re4 -0.00376 -0.00013 -0.00136
Re5 0.00035 0.00071 0.00638
Re6 -0.00331 0.00079 -0.00118
Re7 0.00132 -0.00004 0.00045
Re8 0.00236 -0.00018 0.00359
Re9 -0.00247 0.00116 -0.00179
Re10 0.00069 -0.00006 0.00108
Re11 -0.00971 0.00052 0.00283
Re12 -0.00668 0.00063 0.00047
Th1 -0.00481 0.00059 -0.00120
Th2 -0.00067 -0.00027 -0.00369
Th3 -0.00215 0.00045 0.00438
Th4 -0.00206 -0.00016 0.00111
Th5 0.00539 -0.00050 0.00055
Th6 -0.00166 0.00029 -0.00345

Re2 moved by -0.00385 0.00000 0.01450
Mn1 0.00194 -0.00029 -0.00194
Mn2 -0.00170 0.00030 0.00031
Mn3 0.00128 0.00233 0.00575
Mn4 -0.02535 0.00060 0.00433
Mn5 0.00793 0.00000 0.01488
Mn6 0.00157 -0.00274 0.00490
Mn7 -0.00003 0.00015 0.00381
Mn8 -0.01379 0.00411 0.01290
Mn9 0.00525 0.00011 0.00096
Mn10 -0.01420 -0.00359 0.01323
Mn11 0.00548 -0.00353 0.00252
Mn12 -0.00066 -0.00011 -0.00108
Mn13 -0.01512 0.00000 0.02429
Mn14 0.00590 0.00300 0.00218
Mn15 0.00037 -0.00016 0.00002
Mn16 0.00763 0.00812 0.01557
Mn17 -0.00540 -0.00060 0.00018
Mn18 0.00736 -0.00769 0.01641
Re1 0.00221 -0.00055 0.00221
Re2 0.04278 0.00017 -0.13433
Re3 0.00253 -0.00016 0.00133
Re4 -0.00316 -0.00003 -0.00046
Re5 -0.00256 -0.00015 0.00149
Re6 -0.00418 0.00032 0.00013
Re7 0.00136 0.00001 0.00159
Re8 0.00417 -0.00034 -0.00659
Re9 0.00252 0.00032 0.00022
Re10 -0.00288 0.00018 0.00063
Re11 -0.00457 -0.00033 0.01397
Re12 -0.00591 0.00055 0.00282
Th1 -0.00495 0.00051 -0.00188
Th2 -0.00070 -0.00044 -0.00573
Th3 -0.00031 0.00045 0.00557
Th4 -0.00030 -0.00004 0.00157
Th5 0.00483 -0.00050 0.00003
Th6 0.00064 0.00003 -0.00179

Re2 moved by 0.00385 0.00000 -0.01450
Mn1 0.00153 -0.00028 0.00166
Mn2 -0.00185 0.00027 0.00012
Mn3 -0.00197 -0.00737 -0.00058
Mn4 0.02529 0.00061 -0.00433
Mn5 -0.00791 0.00000 -0.01454
Mn6 -0.00172 0.00693 -0.00143
Mn7 0.00039 0.00016 -0.00208
Mn8 0.01060 -0.00660 -0.01251
Mn9 -0.00912 0.00014 -0.00040
Mn10 0.01020 0.00708 -0.01215
Mn11 -0.00297 0.00636 -0.00232
Mn12 0.00483 -0.00013 0.00074
Mn13 0.01606 0.00000 -0.02594
Mn14 -0.00258 -0.00684 -0.00268
Mn15 -0.00089 -0.00016 -0.00172
Mn16 -0.00735 -0.00360 -0.02158
Mn17 0.00579 -0.00061 -0.00014
Mn18 -0.00762 0.00403 -0.02072
Re1 0.01095 -0.00057 -0.00019
Re2 -0.04592 0.00013 0.13056
Re3 -0.00025 -0.00017 0.00062
Re4 -0.00292 -0.00002 -0.00351
Re5 0.00524 -0.00015 0.00431
Re6 0.00089 0.00036 -0.00293
Re7 0.00468 0.00004 0.00234
Re8 -0.00075 -0.00033 0.00949
Re9 -0.00406 0.00038 -0.00047
Re10 0.00057 0.00015 -0.00266
Re11 0.00653 -0.00037 -0.01431
Re12 -0.00658 0.00057 -0.00495
Th1 -0.00452 0.00047 0.00055
Th2 0.00160 -0.00046 -0.00468
Th3 -0.00060 0.00044 0.00486
Th4 -0.00085 -0.00009 0.00176
Th5 0.00463 -0.00048 0.00135
Th6 0.00064 0.00010 -0.00152

Re3 moved by 0.01483 -0.00227 0.00000
Mn1 0.00227 -0.00020 -0.00034
Mn2 -0.00346 0.00022 -0.01323
Mn3 0.02244 -0.01847 0.02433
Mn4 0.05584 -0.00049 -0.01850
Mn5 0.00000 0.00013 -0.00003
Mn6 0.01819 0.01286 0.01810
Mn7 -0.00207 0.00020 -0.00005
Mn8 -0.00092 -0.00162 0.00005
Mn9 -0.00263 0.00014 0.00100
Mn10 -0.00141 0.00215 0.00030
Mn11 0.00317 0.00039 -0.00242
Mn12 0.00406 0.00029 0.00284
Mn13 0.00072 0.00021 0.00216
Mn14 0.00227 -0.00221 -0.00224
Mn15 -0.00123 -0.00006 -0.00174
Mn16 0.00027 0.00289 -0.00293
Mn17 0.00031 -0.00080 -0.00079
Mn18 0.00024 -0.00234 -0.00205
Re1 0.00471 -0.00062 0.00213
Re2 -0.00374 -0.00010 -0.00171
Re3 -0.20093 0.02094 -0.01025
Re4 0.05228 -0.00205 0.01275
Re5 -0.00080 0.00006 0.00026
Re6 0.01136 -0.00229 -0.01436
Re7 0.00250 -0.00013 0.00317
Re8 0.00215 -0.00018 0.00025
Re9 0.00137 0.00069 0.00166
Re10 -0.00046 0.00007 -0.00005
Re11 0.00820 -0.00065 0.00234
Re12 -0.00271 0.00058 0.00181
Th1 0.00615 0.00136 -0.00253
Th2 0.00911 -0.00340 0.02111
Th3 0.00306 0.00079 0.01376
Th4 0.00245 -0.00796 -0.02661
Th5 0.00405 -0.00037 -0.00563
Th6 0.00319 -0.00003 -0.00259

Re3 moved by -0.01483 0.00227 0.00000
Mn1 0.00127 -0.00037 -0.00009
Mn2 0.00033 0.00027 0.01395
Mn3 -0.02449 0.01430 -0.02034
Mn4 -0.05833 0.00167 0.01960
Mn5 -0.00001 -0.00012 0.00007
Mn6 -0.01935 -0.00939 -0.01557
Mn7 0.00248 0.00012 0.00178
Mn8 -0.00153 -0.00139 -0.00032
Mn9 -0.00144 0.00011 -0.00072
Mn10 -0.00186 0.00187 0.00013
Mn11 -0.00062 0.00269 0.00255
Mn12 -0.00007 -0.00058 -0.00311
Mn13 -0.00072 -0.00020 -0.00219
Mn14 0.00112 -0.00187 0.00167
Mn15 0.00072 -0.00026 -0.00003
Mn16 0.00042 0.00225 -0.00218
Mn17 0.00014 -0.00042 0.00062
Mn18 -0.00007 -0.00193 -0.00135
Re1 0.00775 -0.00050 0.00007
Re2 0.00115 0.00041 -0.00324
Re3 0.20211 -0.02104 0.01177
Re4 -0.05188 0.00198 -0.01524
Re5 0.00317 -0.00035 0.00486
Re6 -0.01679 0.00304 0.01204
Re7 0.00361 0.00019 0.00080
Re8 0.00126 -0.00048 0.00263
Re9 -0.00282 0.00000 -0.00179
Re10 -0.00198 0.00025 -0.00183
Re11 -0.00645 -0.00004 -0.00220
Re12 -0.00934 0.00053 -0.00383
Th1 -0.01553 -0.00037 0.00107
Th2 -0.00876 0.00236 -0.03123
Th3 -0.00383 0.00011 -0.00350
Th4 -0.00343 0.00762 0.02929
Th5 0.00557 -0.00062 0.00673
Th6 -0.00182 0.00016 -0.00086

Re3 moved by -0.00385 0.00000 0.01450
Mn1 0.00084 -0.00028 -0.00132
Mn2 -0.01797 0.00028 0.04193
Mn3 0.01524 -0.00898 0.01741
Mn4 -0.02521 0.00061 0.00396
Mn5 -0.00095 0.00000 -0.00040
Mn6 0.01547 0.00854 0.01654
Mn7 0.00145 0.00016 0.00050
Mn8 -0.00146 -0.00067 -0.00089
Mn9 -0.00288 0.00012 -0.00037
Mn10 -0.00185 0.00117 -0.00053
Mn11 -0.00028 0.00129 0.00374
Mn12 0.00255 -0.00011 -0.00241
Mn13 0.00015 -0.00001 -0.00095
Mn14 0.00012 -0.00178 0.00337
Mn15 0.00142 -0.00016 -0.00179
Mn16 -0.00008 0.00238 -0.00260
Mn17 -0.00009 -0.00059 -0.00077
Mn18 -0.00037 -0.00197 -0.00174
Re1 0.00750 -0.00054 0.00124
Re2 0.00022 0.00014 -0.00210
Re3 0.04369 -0.00013 -0.11672
Re4 -0.01414 -0.00002 -0.01038
Re5 -0.00025 -0.00014 0.00422
Re6 -0.01527 0.00034 0.01755
Re7 0.00170 0.00003 0.00555
Re8 0.00137 -0.00033 0.00222
Re9 -0.00145 0.00034 0.00043
Re10 -0.00058 0.00013 -0.00107
Re11 0.00024 -0.00034 0.00040
Re12 -0.00342 0.00056 -0.00775
Th1 -0.00551 0.00048 0.00212
Th2 0.01202 -0.00045 0.00575
Th3 -0.00085 0.00044 0.00462
Th4 -0.02099 -0.00009 0.02699
Th5 0.00825 -0.00049 -0.00415
Th6 0.00136 0.00009 -0.00261

Re3 moved by 0.00385 0.00000 -0.01450
Mn1 0.00269 -0.00029 0.00091
Mn2 0.01400 0.00029 -0.03989
Mn3 -0.01614 0.00388 -0.01233
Mn4 0.02454 0.00060 -0.00396
Mn5 0.00089 0.00000 0.00033
Mn6 -0.01584 -0.00431 -0.01316
Mn7 -0.00100 0.00016 0.00121
Mn8 -0.00101 -0.00240 0.00069
Mn9 -0.00124 0.00012 0.00060
Mn10 -0.00144 0.00291 0.00103
Mn11 0.00281 0.00148 -0.00357
Mn12 0.00160 -0.00013 0.00212
Mn13 -0.00020 0.00001 0.00097
Mn14 0.00322 -0.00200 -0.00388
Mn15 -0.00182 -0.00016 0.00018
Mn16 0.00080 0.00278 -0.00249
Mn17 0.00047 -0.00062 0.00061
Mn18 0.00055 -0.00233 -0.00165
Re1 0.00499 -0.00058 0.00092
Re2 -0.00263 0.00016 -0.00283
Re3 -0.03941 -0.00020 0.11696
Re4 0.00796 -0.00003 0.00657
Re5 0.00268 -0.00016 0.00078
Re6 0.01072 0.00033 -0.01980
Re7 0.00444 0.00003 -0.00146
Re8 0.00201 -0.00034 0.00072
Re9 0.00027 0.00036 -0.00034
Re10 -0.00192 0.00020 -0.00091
Re11 0.00119 -0.00036 -0.00048
Re12 -0.00931 0.00056 0.00516
Th1 -0.00417 0.00050 -0.00337
Th2 -0.01076 -0.00045 -0.01572
Th3 -0.00018 0.00045 0.00552
Th4 0.02013 -0.00004 -0.02401
Th5 0.00120 -0.00049 0.00538
Th6 -0.00008 0.00004 -0.00081

Re4 moved by 0.01483 -0.00227 0.00000
Mn1 0.00305 -0.00024 0.00236
Mn2 -0.00159 0.00036 0.00147
Mn3 0.00803 -0.00851 0.00454
Mn4 0.00434 0.00096 0.00163
Mn5 -0.00016 -0.00005 0.00074
Mn6 0.00888 0.00841 0.00412
Mn7 -0.00318 0.00011 0.00004
Mn8 -0.00084 -0.00222 -0.00021
Mn9 -0.00148 0.00017 -0.00098
Mn10 -0.00140 0.00262 0.00008
Mn11 0.00229 0.00171 -0.00033
Mn12 0.00027 -0.00007 0.00022
Mn13 -0.00003 -0.00003 0.00045
Mn14 0.00287 -0.00202 -0.00094
Mn15 0.00117 -0.00015 -0.00202
Mn16 0.00048 0.00226 -0.00313
Mn17 -0.00002 -0.00057 0.00092
Mn18 0.00020 -0.00177 -0.00224
Re1 0.00945 -0.00066 0.00013
Re2 -0.00054 0.00023 -0.00243
Re3 0.04983 -0.00225 0.00294
Re4 -0.11480 0.01075 -0.01103
Re5 0.00306 -0.00008 0.00125
Re6 0.00400 0.00035 -0.00131
Re7 0.00735 0.00040 -0.00683
Re8 0.00382 -0.00043 0.00084
Re9 -0.00010 0.00038 -0.00035
Re10 -0.00182 0.00004 -0.00250
Re11 0.00101 -0.00051 -0.00060
Re12 -0.00658 0.00050 0.00159
Th1 0.01453 -0.00399 -0.00767
Th2 0.01066 -0.00274 -0.02341
Th3 -0.00202 -0.00034 0.01354
Th4 0.00043 -0.00094 0.01707
Th5 0.00288 -0.00178 0.01243
Th6 -0.00403 0.00012 -0.00037

Re4 moved by -0.01483 0.00227 0.00000
Mn1 0.00048 -0.00033 -0.00274
Mn2 -0.00175 0.00019 -0.00100
Mn3 -0.00876 0.00348 0.00048
Mn4 -0.00478 0.00024 -0.00164
Mn5 0.00014 0.00006 -0.00068
Mn6 -0.00905 -0.00419 -0.00077
Mn7 0.00334 0.00021 0.00152
Mn8 -0.00164 -0.00079 -0.00002
Mn9 -0.00264 0.00007 0.00124
Mn10 -0.00191 0.00139 0.00038
Mn11 0.00022 0.00127 0.00055
Mn12 0.00384 -0.00017 -0.00043
Mn13 0.00006 0.00003 -0.00043
Mn14 0.00043 -0.00197 0.00046
Mn15 -0.00169 -0.00017 0.00038
Mn16 0.00022 0.00286 -0.00196
Mn17 0.00051 -0.00064 -0.00108
Mn18 -0.00004 -0.00249 -0.00114
Re1 0.00293 -0.00047 0.00201
Re2 -0.00195 0.00007 -0.00256
Re3 -0.05430 0.00188 -0.00213
Re4 0.11645 -0.01081 0.00811
Re5 -0.00042 -0.00022 0.00372
Re6 -0.00816 0.00025 -0.00150
Re7 -0.00120 -0.00033 0.01084
Re8 -0.00043 -0.00024 0.00200
Re9 -0.00126 0.00032 0.00017
Re10 -0.00072 0.00028 0.00060
Re11 0.00058 -0.00019 0.00084
Re12 -0.00598 0.00058 -0.00381
Th1 -0.02350 0.00481 0.00646
Th2 -0.01015 0.00201 0.01344
Th3 0.00093 0.00126 -0.00313
Th4 -0.00159 0.00100 -0.01395
Th5 0.00658 0.00078 -0.01125
Th6 0.00521 0.00000 -0.00297

Re4 moved by -0.00385 0.00000 0.01450
Mn1 0.00317 -0.00027 -0.00180
Mn2 0.00038 0.00028 0.00300
Mn3 -0.00233 0.00098 0.00198
Mn4 -0.00134 0.00062 0.00079
Mn5 -0.00017 0.00000 -0.00001
Mn6 -0.00204 -0.00138 0.00111
Mn7 0.00129 0.00016 0.00044
Mn8 -0.00100 -0.00189 0.00029
Mn9 -0.00066 0.00013 0.00038
Mn10 -0.00141 0.00239 0.00064
Mn11 0.00161 0.00146 -0.00068
Mn12 0.00244 -0.00014 0.00094
Mn13 0.00049 -0.00001 0.00012
Mn14 0.00203 -0.00198 -0.00100
Mn15 0.00049 -0.00017 0.00254
Mn16 -0.00034 0.00285 -0.00246
Mn17 0.00128 -0.00062 -0.00016
Mn18 -0.00059 -0.00242 -0.00160
Re1 0.00493 -0.00058 -0.00103
Re2 -0.00206 0.00015 -0.00118
Re3 0.00144 -0.00015 -0.00487
Re4 0.01725 -0.00006 -0.06271
Re5 0.00232 -0.00015 0.00290
Re6 -0.00260 0.00032 -0.00616
Re7 -0.00654 0.00006 0.00042
Re8 0.00168 -0.00030 0.00225
Re9 -0.00191 0.00035 0.00040
Re10 -0.00001 0.00014 0.00327
Re11 -0.00136 -0.00036 -0.00079
Re12 -0.00048 0.00056 0.00160
Th1 -0.00866 0.00048 0.00944
Th2 -0.01567 -0.00044 0.01341
Th3 0.01031 0.00044 0.01607
Th4 -0.00350 -0.00006 0.00571
Th5 -0.00315 -0.00049 0.01741
Th6 0.00475 0.00006 -0.00065

Re4 moved by 0.00385 0.00000 -0.01450
Mn1 0.00036 -0.00030 0.00136
Mn2 -0.00369 0.00029 -0.00259
Mn3 0.00168 -0.00612 0.00312
Mn4 0.00088 0.00060 -0.00054
Mn5 0.00011 0.00000 -0.00003
Mn6 0.00193 0.00566 0.00228
Mn7 -0.00083 0.00015 0.00122
Mn8 -0.00150 -0.00111 -0.00050
Mn9 -0.00338 0.00011 -0.00014
Mn10 -0.00191 0.00162 -0.00016
Mn11 0.00086 0.00152 0.00088
Mn12 0.00161 -0.00010 -0.00120
Mn13 -0.00053 0.00001 -0.00013
Mn14 0.00125 -0.00201 0.00051
Mn15 -0.00090 -0.00015 -0.00413
Mn16 0.00100 0.00229 -0.00264
Mn17 -0.00075 -0.00059 -0.00002
Mn18 0.00071 -0.00186 -0.00179
Re1 0.00770 -0.00054 0.00324
Re2 -0.00041 0.00015 -0.00386
Re3 0.00111 -0.00017 0.00617
Re4 -0.02406 0.00000 0.06125
Re5 0.00025 -0.00015 0.00222
Re6 -0.00079 0.00034 0.00332
Re7 0.01295 0.00000 0.00339
Re8 0.00154 -0.00037 0.00070
Re9 0.00060 0.00036 -0.00053
Re10 -0.00262 0.00018 -0.00518
Re11 0.00286 -0.00034 0.00102
Re12 -0.01226 0.00056 -0.00387
Th1 -0.00043 0.00050 -0.01111
Th2 0.01636 -0.00045 -0.02332
Th3 -0.01112 0.00045 -0.00591
Th4 0.00235 -0.00007 -0.00275
Th5 0.01277 -0.00050 -0.01783
Th6 -0.00372 0.00007 -0.00244

Re6 moved by 0.01483 -0.00227 0.00000
Mn1 0.00372 -0.00039 -0.00008
Mn2 0.00151 -0.00222 0.00922
Mn3 0.00119 0.00018 0.00558
Mn4 0.01621 -0.00931 0.00885
Mn5 -0.00145 0.00000 -0.00282
Mn6 0.00312 -0.00252 0.00983
Mn7 0.00170 0.00020 0.00109
Mn8 -0.00029 -0.00236 0.00026
Mn9 0.00090 0.00007 -0.00039
Mn10 -0.00077 0.00294 0.00061
Mn11 0.01526 -0.00861 -0.01362
Mn12 -0.00045 0.00016 -0.00130
Mn13 -0.00005 -0.00069 -0.00101
Mn14 0.01500 0.00829 -0.01245
Mn15 -0.00113 -0.00070 0.00859
Mn16 0.00386 0.00033 -0.00067
Mn17 0.00049 -0.00052 0.00077
Mn18 0.00347 0.00007 0.00018
Re1 0.00782 -0.00052 0.00163
Re2 0.00030 -0.00032 -0.00461
Re3 0.01609 -0.00287 -0.00883
Re4 0.00328 -0.00004 -0.00147
Re5 0.00070 -0.00033 0.00488
Re6 -0.16815 0.01899 -0.01458
Re7 0.00520 -0.00004 0.00256
Re8 0.00144 -0.00044 0.00107
Re9 -0.00078 0.00020 0.00014
Re10 -0.00084 0.00029 -0.00114
Re11 0.02953 0.00020 0.01207
Re12 0.00093 0.00023 -0.00114
Th1 -0.00656 0.00061 0.00113
Th2 0.02983 -0.00076 0.00462
Th3 -0.00393 0.00049 0.00390
Th4 0.01667 0.00005 -0.01181
Th5 0.00663 -0.00070 0.00186
Th6 -0.00045 0.00005 -0.00293

Re6 moved by -0.01483 0.00227 0.00000
Mn1 -0.00009 -0.00019 -0.00030
Mn2 -0.00492 0.00272 -0.00860
Mn3 -0.00189 -0.00544 -0.00069
Mn4 -0.01664 0.01108 -0.00885
Mn5 0.00141 0.00000 0.00288
Mn6 -0.00326 0.00704 -0.00680
Mn7 -0.00123 0.00011 0.00063
Mn8 -0.00220 -0.00065 -0.00051
Mn9 -0.00504 0.00017 0.00063
Mn10 -0.00253 0.00107 -0.00017
Mn11 -0.01342 0.01226 0.01465
Mn12 0.00444 -0.00043 0.00102
Mn13 -0.00006 0.00071 0.00098
Mn14 -0.01208 -0.01286 0.01248
Mn15 0.00056 0.00038 -0.01031
Mn16 -0.00324 0.00487 -0.00446
Mn17 0.00002 -0.00069 -0.00094
Mn18 -0.00338 -0.00441 -0.00361
Re1 0.00476 -0.00059 0.00059
Re2 -0.00290 0.00063 -0.00027
Re3 -0.01206 0.00241 0.01033
Re4 -0.00888 -0.00004 -0.00284
Re5 0.00191 0.00002 0.00018
Re6 0.16548 -0.01875 0.01211
Re7 0.00095 0.00011 0.00130
Re8 0.00194 -0.00023 0.00177
Re9 -0.00071 0.00048 -0.00025
Re10 -0.00173 0.00003 -0.00071
Re11 -0.03045 -0.00098 -0.01260
Re12 -0.01343 0.00090 -0.00100
Th1 -0.00315 0.00036 -0.00238
Th2 -0.02823 -0.00014 -0.01455
Th3 0.00291 0.00041 0.00653
Th4 -0.01748 -0.00014 0.01491
Th5 0.00299 -0.00030 -0.00060
Th6 0.00162 0.00008 -0.00052

Re6 moved by -0.00385 0.00000 0.01450
Mn1 0.00147 -0.00030 -0.00008
Mn2 -0.00235 0.00030 0.00665
Mn3 0.01089 0.00697 0.03093
Mn4 0.00323 0.00062 -0.00014
Mn5 0.00035 0.00001 0.00306
Mn6 0.01118 -0.00739 0.03006
Mn7 0.00040 0.00016 0.00096
Mn8 -0.00198 -0.00153 -0.00063
Mn9 -0.00194 0.00009 -0.00111
Mn10 -0.00240 0.00203 -0.00031
Mn11 -0.01282 0.00873 0.01911
Mn12 0.00774 -0.00011 -0.00148
Mn13 -0.00364 0.00001 0.00399
Mn14 -0.01240 -0.00925 0.01875
Mn15 -0.00097 -0.00015 0.03078
Mn16 0.00011 0.00335 -0.00334
Mn17 0.00101 -0.00061 -0.00010
Mn18 -0.00016 -0.00291 -0.00247
Re1 0.00520 -0.00052 0.00056
Re2 -0.00210 0.00015 -0.00043
Re3 -0.01476 -0.00019 0.01852
Re4 -0.00464 -0.00004 -0.00684
Re5 -0.00077 -0.00019 -0.00680
Re6 0.02886 0.00033 -0.17532
Re7 0.00190 0.00002 0.00235
Re8 0.00144 -0.00034 -0.00009
Re9 -0.00231 0.00036 0.00244
Re10 -0.00251 0.00017 -0.00040
Re11 0.01484 -0.00036 0.00856
Re12 -0.00715 0.00055 -0.00034
Th1 -0.00585 0.00048 -0.00041
Th2 0.00155 -0.00046 -0.00033
Th3 -0.00028 0.00045 0.00572
Th4 -0.01497 -0.00005 0.01910
Th5 0.00245 -0.00046 0.00140
Th6 0.00138 0.00006 -0.00230

Re6 moved by 0.00385 0.00000 -0.01450
Mn1 0.00204 -0.00027 -0.00035
Mn2 -0.00105 0.00027 -0.00587
Mn3 -0.01211 -0.01310 -0.02658
Mn4 -0.00332 0.00059 -0.00006
Mn5 -0.00032 -0.00001 -0.00318
Mn6 -0.01186 0.01266 -0.02742
Mn7 0.00004 0.00016 0.00075
Mn8 -0.00047 -0.00154 0.00040
Mn9 -0.00212 0.00015 0.00144
Mn10 -0.00086 0.00204 0.00078
Mn11 0.01453 -0.00498 -0.01791
Mn12 -0.00391 -0.00013 0.00115
Mn13 0.00371 -0.00001 -0.00419
Mn14 0.01493 0.00448 -0.01825
Mn15 0.00087 -0.00017 -0.03041
Mn16 0.00067 0.00175 -0.00173
Mn17 -0.00051 -0.00061 -0.00008
Mn18 0.00040 -0.00133 -0.00089
Re1 0.00735 -0.00060 0.00177
Re2 -0.00067 0.00015 -0.00447
Re3 0.01837 -0.00013 -0.01695
Re4 -0.00166 -0.00001 0.00294
Re5 0.00318 -0.00012 0.01164
Re6 -0.03159 0.00033 0.17091
Re7 0.00414 0.00004 0.00142
Re8 0.00199 -0.00033 0.00296
Re9 0.00104 0.00034 -0.00236
Re10 0.00005 0.00015 -0.00139
Re11 -0.01391 -0.00035 -0.00879
Re12 -0.00538 0.00057 -0.00163
Th1 -0.00363 0.00050 -0.00095
Th2 -0.00040 -0.00044 -0.00962
Th3 -0.00058 0.00044 0.00476
Th4 0.01424 -0.00008 -0.01647
Th5 0.00704 -0.00052 -0.00022
Th6 -0.00024 0.00007 -0.00112

Re9 moved by 0.01483 -0.00227 0.00000
Mn1 0.00193 -0.00089 -0.00081
Mn2 -0.00310 0.00040 -0.00031
Mn3 0.01277 -0.00459 0.01393
Mn4 -0.00177 0.00036 -0.00381
Mn5 0.00910 -0.00016 -0.01533
Mn6 0.01024 0.00287 0.01049
Mn7 0.00098 0.00011 0.00002
Mn8 0.00044 0.01004 0.00420
Mn9 0.00009 0.00016 0.00407
Mn10 0.00260 -0.01121 0.00849
Mn11 0.00258 -0.00003 -0.00036
Mn12 0.03324 0.00002 -0.00753
Mn13 -0.00159 -0.00478 0.00605
Mn14 0.00238 -0.00158 0.00030
Mn15 -0.00063 -0.00024 -0.00086
Mn16 0.00962 0.00376 -0.01710
Mn17 0.01491 -0.00589 0.01484
Mn18 0.00864 -0.00413 -0.01551
Re1 0.00579 -0.00020 0.00142
Re2 0.00029 -0.00062 0.00129
Re3 0.00339 0.00020 0.00060
Re4 -0.00247 0.00001 -0.00311
Re5 0.01251 -0.00119 -0.00083
Re6 -0.00164 0.00017 -0.00327
Re7 0.00322 -0.00016 -0.00009
Re8 0.03040 0.00023 0.02375
Re9 -0.15355 0.01869 -0.01296
Re10 0.00610 -0.00013 0.00043
Re11 0.00018 -0.00169 -0.00547
Re12 -0.00499 0.00046 -0.00139
Th1 -0.00468 0.00053 -0.00170
Th2 0.00139 -0.00050 -0.00487
Th3 0.00162 0.00045 0.00697
Th4 -0.00327 0.00006 0.00201
Th5 0.00334 -0.00045 0.00123
Th6 -0.00004 -0.00009 -0.00479

Re9 moved by -0.01483 0.00227 0.00000
Mn1 0.00152 0.00032 0.00031
Mn2 -0.00037 0.00017 0.00066
Mn3 -0.01276 -0.00083 -0.00830
Mn4 0.00135 0.00087 0.00392
Mn5 -0.00897 0.00017 0.01502
Mn6 -0.00995 0.00156 -0.00680
Mn7 -0.00072 0.00020 0.00161
Mn8 -0.00272 -0.01325 -0.00458
Mn9 -0.00406 0.00009 -0.00369
Mn10 -0.00574 0.01551 -0.00831
Mn11 -0.00016 0.00307 0.00062
Mn12 -0.02749 -0.00020 0.00700
Mn13 0.00152 0.00474 -0.00613
Mn14 0.00089 -0.00249 -0.00070
Mn15 0.00021 -0.00007 -0.00081
Mn16 -0.00956 0.00181 0.01246
Mn17 -0.01487 0.00509 -0.01517
Mn18 -0.00898 -0.00046 0.01241
Re1 0.00685 -0.00096 0.00109
Re2 -0.00306 0.00096 -0.00636
Re3 -0.00080 -0.00048 0.00125
Re4 -0.00364 -0.00008 -0.00085
Re5 -0.00904 0.00072 0.00483
Re6 -0.00156 0.00051 0.00019
Re7 0.00279 0.00021 0.00412
Re8 -0.02961 -0.00096 -0.02160
Re9 0.15279 -0.01832 0.01455
Re10 -0.00856 0.00046 -0.00250
Re11 0.00092 0.00096 0.00543
Re12 -0.00761 0.00066 -0.00087
Th1 -0.00476 0.00045 0.00039
Th2 -0.00052 -0.00040 -0.00549
Th3 -0.00251 0.00043 0.00338
Th4 0.00197 -0.00020 0.00136
Th5 0.00616 -0.00053 0.00008
Th6 0.00107 0.00023 0.00148

Re9 moved by -0.00385 0.00000 0.01450
Mn1 0.00189 -0.00029 -0.00071
Mn2 -0.00098 0.00029 0.00000
Mn3 0.00423 -0.00958 0.00464
Mn4 -0.00245 0.00061 -0.00153
Mn5 -0.01543 0.00000 0.02221
Mn6 0.00450 0.00915 0.00379
Mn7 -0.00423 0.00017 0.00247
Mn8 0.00803 0.00080 0.01511
Mn9 -0.01002 0.00012 -0.00215
Mn10 0.00763 -0.00029 0.01549
Mn11 0.00284 0.00493 0.00422
Mn12 -0.01778 -0.00012 0.00373
Mn13 0.00796 -0.00002 0.01738
Mn14 0.00325 -0.00543 0.00387
Mn15 0.00107 -0.00017 -0.00029
Mn16 -0.00958 0.00295 0.00842
Mn17 0.00518 -0.00062 -0.00266
Mn18 -0.00986 -0.00252 0.00928
Re1 0.00817 -0.00052 0.00452
Re2 -0.00015 0.00015 -0.00280
Re3 0.00235 -0.00014 0.00183
Re4 -0.00344 -0.00003 -0.00128
Re5 -0.00424 -0.00016 0.01621
Re6 -0.00146 0.00032 0.00155
Re7 0.00235 0.00005 0.00143
Re8 0.00599 -0.00032 0.00753
Re9 0.02525 0.00038 -0.13955
Re10 -0.00089 0.00014 -0.00031
Re11 -0.00433 -0.00034 0.00623
Re12 -0.00660 0.00051 0.00201
Th1 -0.00486 0.00050 -0.00084
Th2 0.00081 -0.00044 -0.00594
Th3 -0.00044 0.00043 0.00553
Th4 -0.00111 -0.00008 0.00132
Th5 0.00463 -0.00049 0.00111
Th6 0.00172 0.00008 -0.00179

Re9 moved by 0.00385 0.00000 -0.01450
Mn1 0.00180 -0.00027 0.00025
Mn2 -0.00258 0.00028 0.00034
Mn3 -0.00489 0.00423 0.00029
Mn4 0.00204 0.00061 0.00166
Mn5 0.01632 0.00000 -0.02370
Mn6 -0.00462 -0.00466 -0.00056
Mn7 0.00462 0.00015 -0.00064
Mn8 -0.01088 -0.00403 -0.01622
Mn9 0.00572 0.00012 0.00251
Mn10 -0.01129 0.00454 -0.01591
Mn11 -0.00042 -0.00181 -0.00394
Mn12 0.02231 -0.00012 -0.00406
Mn13 -0.00801 0.00002 -0.01686
Mn14 -0.00002 0.00130 -0.00429
Mn15 -0.00149 -0.00015 -0.00143
Mn16 0.00972 0.00267 -0.01315
Mn17 -0.00456 -0.00059 0.00281
Mn18 0.00945 -0.00224 -0.01230
Re1 0.00430 -0.00060 -0.00249
Re2 -0.00257 0.00015 -0.00239
Re3 0.00006 -0.00018 -0.00001
Re4 -0.00263 -0.00002 -0.00267
Re5 0.00771 -0.00014 -0.01184
Re6 -0.00185 0.00035 -0.00426
Re7 0.00386 0.00001 0.00252
Re8 -0.00255 -0.00034 -0.00446
Re9 -0.02733 0.00032 0.14087
Re10 -0.00152 0.00018 -0.00160
Re11 0.00611 -0.00037 -0.00514
Re12 -0.00597 0.00061 -0.00415
Th1 -0.00469 0.00048 -0.00054
Th2 0.00002 -0.00046 -0.00444
Th3 -0.00043 0.00046 0.00481
Th4 -0.00004 -0.00005 0.00207
Th5 0.00489 -0.00049 0.00027
Th6 -0.00062 0.00005 -0.00137

Th1 moved by 0.01483 -0.00227 0.00000
Mn1 0.00547 -0.00045 0.00698
Mn2 -0.00080 0.00038 -0.00002
Mn3 -0.00145 -0.00158 0.00359
Mn4 -0.00208 0.00045 0.00041
Mn5 -0.00010 -0.00014 0.00002
Mn6 -0.00140 0.00091 0.00238
Mn7 0.00624 -0.00098 0.00581
Mn8 -0.00087 -0.00156 0.00138
Mn9 -0.00099 0.00025 0.00008
Mn10 -0.00139 0.00212 0.00183
Mn11 0.00106 0.00141 -0.00069
Mn12 0.00024 -0.00006 -0.00097
Mn13 0.00027 0.00004 -0.00075
Mn14 0.00164 -0.00194 -0.00091
Mn15 -0.00165 0.00001 0.00019
Mn16 0.00235 0.00181 -0.00314
Mn17 0.00143 -0.00055 -0.00038
Mn18 0.00167 -0.00137 -0.00220
Re1 0.02107 -0.00145 0.00750
Re2 -0.00129 0.00007 -0.00269
Re3 0.01214 0.00070 0.00305
Re4 0.01548 -0.00430 -0.00115
Re5 0.00067 -0.00017 0.00244
Re6 -0.00347 0.00043 -0.00300
Re7 0.00128 -0.00121 -0.00665
Re8 0.00352 -0.00055 -0.00042
Re9 -0.00065 0.00039 -0.00019
Re10 -0.00199 0.00028 0.00246
Re11 -0.00065 -0.00032 -0.00041
Re12 -0.00463 0.00083 0.00032
Th1 -0.11521 0.01380 0.00397
Th2 0.02090 0.00064 -0.02293
Th3 -0.00306 -0.00043 -0.00016
Th4 0.02424 -0.00007 0.01412
Th5 0.00463 -0.00160 0.01022
Th6 0.01740 -0.00579 -0.02011

Th1 moved by -0.01483 0.00227 0.00000
Mn1 -0.00201 -0.00011 -0.00744
Mn2 -0.00279 0.00020 0.00047
Mn3 0.00076 -0.00356 0.00148
Mn4 0.00153 0.00076 -0.00027
Mn5 0.00015 0.00013 0.00004
Mn6 0.00126 0.00338 0.00101
Mn7 -0.00561 0.00122 -0.00400
Mn8 -0.00161 -0.00139 -0.00154
Mn9 -0.00298 0.00001 0.00020
Mn10 -0.00190 0.00183 -0.00132
Mn11 0.00143 0.00161 0.00090
Mn12 0.00391 -0.00018 0.00076
Mn13 -0.00024 -0.00005 0.00077
Mn14 0.00166 -0.00209 0.00044
Mn15 0.00122 -0.00034 -0.00191
Mn16 -0.00164 0.00327 -0.00198
Mn17 -0.00095 -0.00067 0.00019
Mn18 -0.00152 -0.00283 -0.00122
Re1 -0.00739 0.00030 -0.00534
Re2 -0.00137 0.00023 -0.00227
Re3 -0.00955 -0.00105 -0.00133
Re4 -0.02256 0.00455 -0.00285
Re5 0.00193 -0.00013 0.00257
Re6 -0.00005 0.00023 0.00018
Re7 0.00499 0.00128 0.01062
Re8 -0.00012 -0.00014 0.00332
Re9 -0.00073 0.00032 -0.00004
Re10 -0.00047 0.00002 -0.00436
Re11 0.00217 -0.00037 0.00059
Re12 -0.00791 0.00029 -0.00244
Th1 0.10546 -0.01282 -0.00550
Th2 -0.02029 -0.00159 0.01290
Th3 0.00202 0.00137 0.01078
Th4 -0.02564 -0.00008 -0.01074
Th5 0.00498 0.00065 -0.00919
Th6 -0.01611 0.00576 0.01653

Th1 moved by -0.00385 0.00000 0.01450
Mn1 0.00877 -0.00030 0.01335
Mn2 -0.00356 0.00029 -0.00107
Mn3 -0.00013 -0.00331 0.00174
Mn4 -0.00028 0.00061 -0.00087
Mn5 0.00024 0.00001 0.00020
Mn6 0.00011 0.00286 0.00091
Mn7 0.00292 0.00016 0.00375
Mn8 -0.00220 -0.00061 -0.00026
Mn9 -0.00298 0.00011 0.00009
Mn10 -0.00262 0.00111 0.00009
Mn11 0.00117 0.00144 0.00042
Mn12 0.00306 -0.00012 -0.00012
Mn13 -0.00042 0.00001 -0.00002
Mn14 0.00157 -0.00195 0.00005
Mn15 0.00016 -0.00016 0.00011
Mn16 0.00055 0.00263 -0.00198
Mn17 0.00142 -0.00060 0.00123
Mn18 0.00030 -0.00220 -0.00115
Re1 0.00425 -0.00055 0.00340
Re2 -0.00079 0.00015 -0.00352
Re3 -0.00329 -0.00016 0.00263
Re4 -0.01507 -0.00003 0.00620
Re5 0.00159 -0.00015 0.00191
Re6 0.00050 0.00034 -0.00028
Re7 0.01511 0.00002 0.02413
Re8 0.00248 -0.00032 0.00311
Re9 -0.00173 0.00034 -0.00051
Re10 -0.00693 0.00015 -0.00822
Re11 0.00165 -0.00035 0.00080
Re12 -0.00463 0.00056 0.00049
Th1 0.02853 0.00048 -0.08739
Th2 -0.01654 -0.00043 0.00821
Th3 -0.00389 0.00044 0.01619
Th4 0.00172 -0.00006 -0.00159
Th5 0.01409 -0.00049 0.01264
Th6 -0.02510 0.00007 0.00534

Th1 moved by 0.00385 0.00000 -0.01450
Mn1 -0.00494 -0.00027 -0.01356
Mn2 0.00003 0.00028 0.00149
Mn3 -0.00058 -0.00179 0.00334
Mn4 -0.00021 0.00060 0.00101
Mn5 -0.00020 -0.00001 -0.00021
Mn6 -0.00029 0.00137 0.00247
Mn7 -0.00238 0.00016 -0.00201
Mn8 -0.00034 -0.00236 0.00003
Mn9 -0.00112 0.00013 0.00019
Mn10 -0.00074 0.00287 0.00037
Mn11 0.00130 0.00157 -0.00021
Mn12 0.00105 -0.00012 -0.00018
Mn13 0.00042 -0.00001 0.00002
Mn14 0.00172 -0.00207 -0.00053
Mn15 -0.00056 -0.00016 -0.00184
Mn16 0.00010 0.00246 -0.00310
Mn17 -0.00088 -0.00061 -0.00140
Mn18 -0.00019 -0.00202 -0.00224
Re1 0.00828 -0.00057 -0.00130
Re2 -0.00178 0.00015 -0.00148
Re3 0.00586 -0.00017 -0.00080
Re4 0.00863 -0.00003 -0.01024
Re5 0.00094 -0.00016 0.00311
Re6 -0.00382 0.00033 -0.00256
Re7 -0.00903 0.00003 -0.02175
Re8 0.00101 -0.00035 -0.00012
Re9 0.00033 0.00037 0.00030
Re10 0.00478 0.00018 0.00632
Re11 -0.00022 -0.00035 -0.00060
Re12 -0.00787 0.00056 -0.00263
Th1 -0.03799 0.00050 0.08717
Th2 0.01709 -0.00047 -0.01860
Th3 0.00273 0.00046 -0.00541
Th4 -0.00273 -0.00007 0.00501
Th5 -0.00500 -0.00049 -0.01148
Th6 0.02660 0.00006 -0.00857

Th2 moved by 0.01483 -0.00227 0.00000
Mn1 -0.00219 -0.00031 -0.00100
Mn2 0.01897 -0.00289 -0.00660
Mn3 -0.00085 0.00106 0.00566
Mn4 0.00060 0.00059 -0.00188
Mn5 0.00006 -0.00006 -0.00080
Mn6 -0.00076 -0.00126 0.00481
Mn7 0.00094 0.00027 -0.00063
Mn8 -0.00140 -0.00080 -0.00004
Mn9 -0.00252 0.00020 0.00098
Mn10 -0.00169 0.00130 0.00018
Mn11 -0.00021 0.00090 -0.00054
Mn12 0.00411 -0.00023 -0.00099
Mn13 -0.00026 0.00005 0.00048
Mn14 0.00015 -0.00136 -0.00071
Mn15 0.02077 -0.00016 -0.01383
Mn16 -0.00085 0.00303 -0.00284
Mn17 0.00109 -0.00063 -0.00044
Mn18 -0.00110 -0.00264 -0.00200
Re1 0.00402 -0.00052 -0.00076
Re2 -0.00017 0.00001 -0.00341
Re3 0.01024 -0.00297 0.01489
Re4 0.00731 -0.00248 -0.01593
Re5 0.00297 -0.00013 0.00313
Re6 0.02679 -0.00003 0.00681
Re7 0.00155 -0.00076 0.01261
Re8 -0.00163 -0.00030 0.00073
Re9 0.00022 0.00029 0.00054
Re10 0.00205 0.00049 -0.00038
Re11 0.00282 -0.00033 0.00070
Re12 -0.00856 0.00074 0.00314
Th1 0.01599 0.00159 -0.01256
Th2 -0.12497 0.01143 -0.01541
Th3 0.02871 -0.00248 0.01907
Th4 -0.00631 -0.00051 0.01053
Th5 0.00219 -0.00134 -0.00337
Th6 0.00194 0.00025 -0.00017

Th2 moved by -0.01483 0.00227 0.00000
Mn1 0.00565 -0.00026 0.00063
Mn2 -0.02278 0.00367 0.00718
Mn3 0.00012 -0.00626 -0.00063
Mn4 -0.00123 0.00062 0.00202
Mn5 -0.00004 0.00006 0.00084
Mn6 0.00058 0.00560 -0.00146
Mn7 -0.00049 0.00006 0.00235
Mn8 -0.00109 -0.00219 -0.00019
Mn9 -0.00158 0.00004 -0.00071
Mn10 -0.00161 0.00269 0.00028
Mn11 0.00270 0.00216 0.00084
Mn12 0.00005 0.00000 0.00066
Mn13 0.00026 -0.00006 -0.00052
Mn14 0.00314 -0.00271 0.00032
Mn15 -0.02168 -0.00022 0.01253
Mn16 0.00160 0.00207 -0.00224
Mn17 -0.00055 -0.00059 0.00027
Mn18 0.00131 -0.00160 -0.00137
Re1 0.00855 -0.00060 0.00303
Re2 -0.00249 0.00030 -0.00166
Re3 -0.00762 0.00276 -0.01314
Re4 -0.01350 0.00225 0.01132
Re5 -0.00046 -0.00017 0.00192
Re6 -0.03126 0.00061 -0.01060
Re7 0.00451 0.00086 -0.00852
Re8 0.00521 -0.00036 0.00225
Re9 -0.00169 0.00041 -0.00077
Re10 -0.00483 -0.00016 -0.00152
Re11 -0.00132 -0.00036 -0.00039
Re12 -0.00393 0.00038 -0.00541
Th1 -0.02519 -0.00058 0.01091
Th2 0.12752 -0.01235 0.00606
Th3 -0.02958 0.00327 -0.00870
Th4 0.00533 0.00039 -0.00711
Th5 0.00725 0.00039 0.00473
Th6 -0.00088 -0.00011 -0.00320

Th2 moved by -0.00385 0.00000 0.01450
Mn1 0.00209 -0.00029 -0.00018
Mn2 -0.00799 0.00029 0.00170
Mn3 0.00005 -0.00255 0.00230
Mn4 0.00007 0.00060 -0.00003
Mn5 -0.00039 0.00001 -0.00035
Mn6 0.00031 0.00211 0.00146
Mn7 0.00080 0.00015 0.00126
Mn8 -0.00113 -0.00160 -0.00001
Mn9 -0.00327 0.00012 0.00029
Mn10 -0.00154 0.00211 0.00033
Mn11 0.00249 0.00104 0.00062
Mn12 0.00076 -0.00011 -0.00143
Mn13 0.00022 0.00000 0.00011
Mn14 0.00290 -0.00156 0.00027
Mn15 -0.02312 -0.00016 0.00437
Mn16 0.00083 0.00213 -0.00278
Mn17 -0.00128 -0.00061 0.00027
Mn18 0.00056 -0.00170 -0.00193
Re1 0.00783 -0.00056 0.00187
Re2 -0.00305 0.00016 -0.00318
Re3 0.02426 -0.00016 0.01466
Re4 -0.02344 -0.00002 0.01488
Re5 0.00161 -0.00017 0.00294
Re6 0.00008 0.00033 0.00342
Re7 0.01179 0.00002 0.01246
Re8 0.00133 -0.00033 0.00181
Re9 -0.00066 0.00037 -0.00092
Re10 0.00631 0.00016 0.00076
Re11 0.00201 -0.00034 0.00080
Re12 -0.00768 0.00057 -0.00301
Th1 -0.02736 0.00050 0.01113
Th2 0.02244 -0.00045 -0.10665
Th3 0.00547 0.00045 0.00225
Th4 0.00638 -0.00007 0.02979
Th5 -0.00010 -0.00049 0.01135
Th6 0.00042 0.00006 -0.00061

Th2 moved by 0.00385 0.00000 -0.01450
Mn1 0.00150 -0.00028 -0.00020
Mn2 0.00457 0.00028 -0.00135
Mn3 -0.00073 -0.00261 0.00280
Mn4 -0.00049 0.00061 0.00018
Mn5 0.00039 -0.00001 0.00035
Mn6 -0.00045 0.00219 0.00194
Mn7 -0.00037 0.00017 0.00050
Mn8 -0.00133 -0.00136 -0.00023
Mn9 -0.00083 0.00012 -0.00002
Mn10 -0.00174 0.00185 0.00013
Mn11 0.00001 0.00193 -0.00040
Mn12 0.00339 -0.00012 0.00113
Mn13 -0.00021 0.00000 -0.00013
Mn14 0.00041 -0.00242 -0.00075
Mn15 0.02221 -0.00016 -0.00602
Mn16 -0.00010 0.00296 -0.00229
Mn17 0.00174 -0.00060 -0.00043
Mn18 -0.00036 -0.00253 -0.00144
Re1 0.00468 -0.00056 0.00031
Re2 0.00048 0.00015 -0.00181
Re3 -0.02231 -0.00017 -0.01313
Re4 0.01798 -0.00003 -0.01935
Re5 0.00096 -0.00014 0.00212
Re6 -0.00357 0.00035 -0.00632
Re7 -0.00528 0.00004 -0.00837
Re8 0.00213 -0.00034 0.00113
Re9 -0.00078 0.00033 0.00074
Re10 -0.00879 0.00016 -0.00254
Re11 -0.00043 -0.00036 -0.00057
Re12 -0.00486 0.00055 0.00071
Th1 0.01835 0.00048 -0.01246
Th2 -0.02210 -0.00044 0.09732
Th3 -0.00654 0.00044 0.00779
Th4 -0.00753 -0.00006 -0.02711
Th5 0.00928 -0.00050 -0.00953
Th6 0.00072 0.00007 -0.00272

Th4 moved by 0.01483 -0.00227 0.00000
Mn1 0.00121 -0.00029 -0.00033
Mn2 -0.00163 0.00052 -0.00194
Mn3 0.01777 0.00461 0.00418
Mn4 0.00010 0.00088 -0.00060
Mn5 -0.00003 0.00004 0.00070
Mn6 0.02097 -0.00586 0.00334
Mn7 0.00129 0.00014 0.00086
Mn8 -0.00109 -0.00128 0.00001
Mn9 -0.00152 0.00012 0.00026
Mn10 -0.00140 0.00178 0.00029
Mn11 0.00188 0.00023 0.00094
Mn12 0.01695 -0.00013 0.00858
Mn13 0.00008 -0.00019 0.00090
Mn14 0.00191 -0.00056 0.00047
Mn15 -0.00407 0.00044 0.00350
Mn16 0.00056 0.00263 -0.00260
Mn17 0.00097 -0.00061 -0.00025
Mn18 0.00012 -0.00220 -0.00180
Re1 0.00311 -0.00063 0.00060
Re2 0.00021 0.00025 -0.00184
Re3 0.00435 -0.00786 -0.01924
Re4 -0.00203 -0.00103 -0.00451
Re5 0.00347 -0.00038 0.00312
Re6 0.01518 0.00042 -0.01172
Re7 -0.00153 0.00009 0.00503
Re8 0.00065 -0.00037 0.00202
Re9 -0.00330 0.00048 -0.00132
Re10 0.00125 0.00006 0.00051
Re11 0.00016 -0.00049 0.00117
Re12 -0.00201 -0.00277 0.00774
Th1 0.02041 0.00054 0.00833
Th2 -0.00533 -0.00090 0.00036
Th3 0.00096 0.00062 0.00536
Th4 -0.10961 0.01815 0.01019
Th5 0.02153 -0.00636 -0.02145
Th6 -0.00154 -0.00007 -0.00086

Th4 moved by -0.01483 0.00227 0.00000
Mn1 0.00234 -0.00028 -0.00012
Mn2 -0.00193 0.00004 0.00231
Mn3 -0.01907 -0.01006 0.00099
Mn4 -0.00057 0.00034 0.00066
Mn5 0.00002 -0.00004 -0.00070
Mn6 -0.02189 0.01052 0.00014
Mn7 -0.00086 0.00018 0.00084
Mn8 -0.00136 -0.00171 -0.00025
Mn9 -0.00261 0.00012 0.00003
Mn10 -0.00187 0.00221 0.00015
Mn11 0.00054 0.00277 -0.00069
Mn12 -0.01331 -0.00013 -0.00936
Mn13 -0.00004 0.00019 -0.00091
Mn14 0.00133 -0.00346 -0.00089
Mn15 0.00379 -0.00075 -0.00484
Mn16 0.00013 0.00248 -0.00249
Mn17 -0.00048 -0.00060 0.00012
Mn18 0.00002 -0.00203 -0.00160
Re1 0.00937 -0.00049 0.00153
Re2 -0.00273 0.00006 -0.00318
Re3 -0.00153 0.00773 0.02125
Re4 -0.00402 0.00094 0.00096
Re5 -0.00090 0.00009 0.00195
Re6 -0.01897 0.00022 0.00911
Re7 0.00771 -0.00008 -0.00117
Re8 0.00272 -0.00029 0.00091
Re9 0.00194 0.00022 0.00116
Re10 -0.00375 0.00027 -0.00229
Re11 0.00125 -0.00021 -0.00093
Re12 -0.01055 0.00406 -0.00996
Th1 -0.02947 0.00050 -0.00946
Th2 0.00631 0.00000 -0.01076
Th3 -0.00186 0.00028 0.00492
Th4 0.10961 -0.01846 -0.00762
Th5 -0.01198 0.00519 0.02253
Th6 0.00267 0.00019 -0.00235

Th4 moved by -0.00385 0.00000 0.01450
Mn1 0.00234 -0.00029 -0.00012
Mn2 -0.00246 0.00029 0.00295
Mn3 -0.00762 -0.00613 -0.00147
Mn4 -0.00199 0.00059 0.00245
Mn5 0.00062 -0.00001 0.00043
Mn6 -0.00734 0.00569 -0.00231
Mn7 -0.00070 0.00016 0.00097
Mn8 -0.00126 -0.00173 -0.00022
Mn9 -0.00229 0.00014 0.00017
Mn10 -0.00167 0.00222 0.00013
Mn11 0.00071 0.00345 0.00128
Mn12 0.01037 -0.00013 0.00571
Mn13 -0.00013 0.00000 0.00057
Mn14 0.00111 -0.00394 0.00095
Mn15 0.00506 -0.00016 0.03805
Mn16 0.00022 0.00323 -0.00241
Mn17 0.00021 -0.00060 -0.00025
Mn18 -0.00005 -0.00279 -0.00158
Re1 0.00470 -0.00057 0.00125
Re2 -0.00108 0.00015 -0.00263
Re3 -0.02719 -0.00017 0.02450
Re4 0.01200 0.00000 0.00725
Re5 0.00236 -0.00014 0.00271
Re6 -0.01952 0.00033 0.01592
Re7 0.00560 0.00001 0.00235
Re8 0.00082 -0.00034 0.00041
Re9 0.00027 0.00036 -0.00006
Re10 -0.00278 0.00017 -0.00242
Re11 -0.00227 -0.00036 -0.00121
Re12 -0.00181 0.00056 0.00851
Th1 0.00089 0.00048 -0.00316
Th2 0.01069 -0.00045 0.02439
Th3 0.00063 0.00045 0.00648
Th4 0.03727 -0.00007 -0.13765
Th5 -0.01746 -0.00048 0.00868
Th6 0.00177 0.00007 -0.00063

Th4 moved by 0.00385 0.00000 -0.01450
Mn1 0.00121 -0.00028 -0.00026
Mn2 -0.00106 0.00028 -0.00259
Mn3 0.00692 0.00089 0.00658
Mn4 0.00155 0.00062 -0.00234
Mn5 -0.00065 0.00001 -0.00042
Mn6 0.00718 -0.00131 0.00572
Mn7 0.00112 0.00016 0.00075
Mn8 -0.00120 -0.00127 0.00000
Mn9 -0.00180 0.00010 0.00011
Mn10 -0.00161 0.00179 0.00034
Mn11 0.00181 -0.00048 -0.00108
Mn12 -0.00640 -0.00011 -0.00604
Mn13 0.00014 0.00000 -0.00055
Mn14 0.00223 -0.00004 -0.00144
Mn15 -0.00560 -0.00016 -0.04060
Mn16 0.00049 0.00188 -0.00269
Mn17 0.00028 -0.00061 0.00010
Mn18 0.00022 -0.00146 -0.00182
Re1 0.00785 -0.00055 0.00095
Re2 -0.00147 0.00016 -0.00240
Re3 0.02899 -0.00016 -0.02250
Re4 -0.01782 -0.00006 -0.01069
Re5 0.00015 -0.00017 0.00238
Re6 0.01545 0.00034 -0.01813
Re7 0.00066 0.00005 0.00150
Re8 0.00264 -0.00033 0.00251
Re9 -0.00172 0.00035 -0.00013
Re10 0.00020 0.00015 0.00056
Re11 0.00358 -0.00035 0.00138
Re12 -0.01098 0.00056 -0.01082
Th1 -0.01047 0.00050 0.00160
Th2 -0.00960 -0.00044 -0.03420
Th3 -0.00160 0.00044 0.00370
Th4 -0.03701 -0.00006 0.14026
Th5 0.02706 -0.00050 -0.00714
Th6 -0.00078 0.00006 -0.00263
```

### The stretched cell

Its vectors, as rows in Å, are:

```
 0.0000   4.7158   0.0000
-2.1504   0.0000   8.0643
15.5286  -2.3579  -0.0048
```

It returned this stress in GPa, positive in tension:

```
 1.4419  -0.0014   0.0023
-0.0014   1.4220  -0.0005
 0.0023  -0.0005   1.4430
```

So its pressure is -1.4357 GPa from the relaxed cell's 0.0001, at a volume +1.20% from it. The largest force left on an atom is 6.6 meV/Å. Its displaced cells returned these forces in eV/Å, with the shifts in Å:

```
at rest
Mn1 -0.00057 -0.00018 -0.00030
Mn2 0.00057 0.00018 0.00030
Mn3 0.00044 -0.00377 0.00092
Mn4 0.00108 0.00057 0.00128
Mn5 0.00000 0.00000 0.00000
Mn6 0.00047 0.00333 0.00013
Mn7 -0.00202 0.00009 -0.00053
Mn8 -0.00037 0.00376 -0.00164
Mn9 -0.00054 -0.00003 -0.00085
Mn10 -0.00063 -0.00339 -0.00112
Mn11 0.00037 -0.00376 0.00164
Mn12 0.00054 0.00003 0.00085
Mn13 0.00000 0.00000 0.00000
Mn14 0.00063 0.00339 0.00112
Mn15 0.00202 -0.00009 0.00053
Mn16 -0.00044 0.00377 -0.00092
Mn17 -0.00108 -0.00057 -0.00128
Mn18 -0.00047 -0.00333 -0.00013
Re1 0.00647 -0.00027 0.00136
Re2 -0.00068 0.00030 0.00078
Re3 -0.00002 0.00009 0.00158
Re4 -0.00129 0.00017 -0.00250
Re5 0.00068 -0.00030 -0.00078
Re6 -0.00344 0.00016 -0.00387
Re7 0.00129 -0.00017 0.00250
Re8 0.00344 -0.00016 0.00387
Re9 -0.00140 0.00055 0.00186
Re10 0.00002 -0.00009 -0.00158
Re11 0.00140 -0.00055 -0.00186
Re12 -0.00647 0.00027 -0.00136
Th1 -0.00504 0.00037 0.00016
Th2 0.00021 -0.00026 -0.00541
Th3 -0.00021 0.00026 0.00541
Th4 -0.00157 -0.00034 0.00205
Th5 0.00504 -0.00037 -0.00016
Th6 0.00157 0.00034 -0.00205

Mn1 moved by 0.01483 -0.00225 0.00000
Mn1 -0.11787 0.01369 0.00453
Mn2 0.00033 0.00017 0.00034
Mn3 0.00035 -0.00400 0.00102
Mn4 0.00064 0.00063 0.00135
Mn5 -0.00043 0.00013 -0.00029
Mn6 0.00041 0.00360 0.00023
Mn7 0.00405 -0.00574 -0.00174
Mn8 0.03212 0.01903 -0.00037
Mn9 -0.00283 -0.00005 0.00012
Mn10 0.03782 -0.01969 -0.00009
Mn11 0.00010 -0.00344 0.00137
Mn12 0.00064 0.00002 0.00071
Mn13 0.00046 0.00005 -0.00078
Mn14 0.00043 0.00304 0.00086
Mn15 0.00242 -0.00005 0.00082
Mn16 0.00121 0.00339 -0.00170
Mn17 0.01046 -0.00048 0.01507
Mn18 0.00146 -0.00314 0.00012
Re1 0.00841 -0.00192 -0.01254
Re2 0.00125 0.00014 0.00174
Re3 0.00042 0.00016 0.00060
Re4 -0.00013 0.00021 -0.00056
Re5 0.00013 -0.00025 -0.00080
Re6 -0.00198 0.00006 -0.00388
Re7 0.00124 -0.00006 0.00394
Re8 0.00687 -0.00230 0.00380
Re9 -0.00089 -0.00008 0.00158
Re10 -0.00134 -0.00013 -0.01760
Re11 0.00004 -0.00048 -0.00153
Re12 -0.00711 0.00031 -0.00072
Th1 -0.00109 0.00017 0.00731
Th2 -0.00306 -0.00027 -0.00587
Th3 0.01977 -0.00264 0.00450
Th4 -0.00174 -0.00036 0.00239
Th5 0.00599 -0.00028 -0.00149
Th6 0.00145 0.00057 -0.00240

Mn1 moved by -0.01483 0.00225 0.00000
Mn1 0.11340 -0.01391 -0.00525
Mn2 0.00080 0.00018 0.00025
Mn3 0.00049 -0.00354 0.00081
Mn4 0.00148 0.00052 0.00123
Mn5 0.00032 -0.00012 0.00032
Mn6 0.00051 0.00306 0.00001
Mn7 -0.00809 0.00585 0.00092
Mn8 -0.03172 -0.01078 -0.00291
Mn9 0.00166 -0.00001 -0.00168
Mn10 -0.03737 0.01203 -0.00216
Mn11 0.00066 -0.00406 0.00191
Mn12 0.00043 0.00004 0.00099
Mn13 -0.00048 -0.00006 0.00071
Mn14 0.00085 0.00372 0.00138
Mn15 0.00160 -0.00013 0.00023
Mn16 -0.00204 0.00417 -0.00016
Mn17 -0.01227 -0.00065 -0.01700
Mn18 -0.00235 -0.00355 -0.00041
Re1 0.00475 0.00135 0.01461
Re2 -0.00263 0.00046 -0.00014
Re3 -0.00045 0.00003 0.00257
Re4 -0.00250 0.00013 -0.00449
Re5 0.00128 -0.00035 -0.00079
Re6 -0.00497 0.00027 -0.00388
Re7 0.00140 -0.00029 0.00088
Re8 -0.00011 0.00193 0.00401
Re9 -0.00184 0.00115 0.00210
Re10 0.00169 -0.00010 0.01436
Re11 0.00277 -0.00061 -0.00218
Re12 -0.00582 0.00023 -0.00201
Th1 -0.00901 0.00058 -0.00699
Th2 0.00357 -0.00026 -0.00492
Th3 -0.02040 0.00337 0.00642
Th4 -0.00137 -0.00032 0.00171
Th5 0.00403 -0.00047 0.00122
Th6 0.00171 0.00012 -0.00167

Mn1 moved by -0.00386 0.00000 0.01449
Mn1 0.03420 -0.00018 -0.11444
Mn2 0.00067 0.00018 0.00061
Mn3 0.00056 -0.00413 0.00094
Mn4 0.00055 0.00056 0.00160
Mn5 -0.00098 0.00000 0.00000
Mn6 0.00060 0.00369 0.00015
Mn7 -0.00806 0.00008 0.01093
Mn8 -0.00958 -0.00160 -0.00555
Mn9 -0.00028 -0.00004 -0.00255
Mn10 -0.00983 0.00198 -0.00504
Mn11 0.00092 -0.00408 0.00212
Mn12 0.00091 0.00003 0.00069
Mn13 0.00034 0.00001 0.00056
Mn14 0.00118 0.00371 0.00161
Mn15 0.00098 -0.00008 0.00031
Mn16 -0.00117 0.00256 0.00290
Mn17 0.01007 -0.00057 0.01128
Mn18 -0.00118 -0.00212 0.00369
Re1 0.00044 -0.00029 0.03266
Re2 -0.00157 0.00030 -0.00120
Re3 -0.00024 0.00010 0.00058
Re4 0.00089 0.00018 -0.00403
Re5 -0.00007 -0.00028 -0.00108
Re6 -0.00383 0.00016 -0.00371
Re7 0.00217 -0.00017 0.00546
Re8 0.01073 -0.00016 0.01153
Re9 -0.00210 0.00052 0.00130
Re10 -0.01228 -0.00009 0.03987
Re11 0.00125 -0.00053 -0.00202
Re12 -0.00643 0.00027 -0.00199
Th1 0.00009 0.00036 0.01204
Th2 0.00049 -0.00027 -0.00570
Th3 -0.01150 0.00027 0.00540
Th4 -0.00182 -0.00033 0.00206
Th5 0.00445 -0.00038 -0.00140
Th6 -0.00055 0.00034 0.00040

Mn1 moved by 0.00386 0.00000 -0.01449
Mn1 -0.03556 -0.00017 0.11265
Mn2 0.00047 0.00018 -0.00002
Mn3 0.00031 -0.00342 0.00089
Mn4 0.00163 0.00058 0.00095
Mn5 0.00099 0.00000 0.00003
Mn6 0.00034 0.00298 0.00009
Mn7 0.00414 0.00009 -0.01210
Mn8 0.00863 0.00910 0.00240
Mn9 -0.00066 -0.00002 0.00090
Mn10 0.00837 -0.00873 0.00293
Mn11 -0.00018 -0.00344 0.00117
Mn12 0.00019 0.00003 0.00101
Mn13 -0.00025 -0.00001 -0.00055
Mn14 0.00008 0.00307 0.00063
Mn15 0.00303 -0.00010 0.00073
Mn16 0.00039 0.00494 -0.00476
Mn17 -0.01212 -0.00058 -0.01373
Mn18 0.00034 -0.00450 -0.00397
Re1 0.01338 -0.00025 -0.03138
Re2 0.00029 0.00030 0.00278
Re3 0.00019 0.00009 0.00260
Re4 -0.00343 0.00016 -0.00100
Re5 0.00142 -0.00031 -0.00050
Re6 -0.00301 0.00017 -0.00402
Re7 0.00044 -0.00017 -0.00050
Re8 -0.00390 -0.00017 -0.00354
Re9 -0.00066 0.00057 0.00245
Re10 0.01178 -0.00010 -0.04066
Re11 0.00143 -0.00056 -0.00170
Re12 -0.00650 0.00027 -0.00074
Th1 -0.01036 0.00038 -0.01187
Th2 -0.00009 -0.00026 -0.00516
Th3 0.01100 0.00025 0.00526
Th4 -0.00132 -0.00034 0.00204
Th5 0.00561 -0.00037 0.00103
Th6 0.00360 0.00034 -0.00435

Mn3 moved by 0.00000 0.01500 0.00000
Mn1 -0.00083 -0.00027 -0.00074
Mn2 0.00019 0.00084 -0.00110
Mn3 -0.02744 -0.28851 0.03719
Mn4 0.01032 0.01122 -0.02447
Mn5 -0.00017 -0.00072 0.00195
Mn6 -0.00295 0.19901 0.00062
Mn7 -0.00176 0.00024 -0.00028
Mn8 -0.00054 0.00336 -0.00213
Mn9 -0.00095 -0.00073 -0.00019
Mn10 -0.00043 -0.00317 -0.00099
Mn11 0.00050 0.00061 0.00557
Mn12 0.00949 0.01814 -0.02368
Mn13 0.02448 0.01282 -0.00260
Mn14 -0.00045 0.00256 0.00509
Mn15 0.00144 -0.00035 0.00410
Mn16 -0.00044 0.00390 -0.00191
Mn17 -0.00257 -0.00054 -0.00278
Mn18 -0.00189 -0.00193 -0.00038
Re1 0.00539 -0.00048 0.00149
Re2 -0.00221 0.00334 0.00513
Re3 -0.01242 0.01690 -0.00815
Re4 -0.00690 -0.00072 -0.00022
Re5 0.00976 0.00463 0.00616
Re6 0.00059 0.00668 0.00686
Re7 0.00097 -0.00035 0.00269
Re8 0.00111 0.00005 0.00408
Re9 -0.00152 0.00408 -0.00465
Re10 0.00022 -0.00050 -0.00164
Re11 0.00324 0.00198 -0.00220
Re12 -0.01634 0.00522 -0.00169
Th1 -0.00427 0.00118 -0.00025
Th2 0.00339 -0.00101 -0.00448
Th3 0.00016 0.00035 0.00511
Th4 0.00650 0.00219 0.00051
Th5 0.00473 -0.00035 -0.00048
Th6 0.00161 0.00034 -0.00154

Mn3 moved by 0.00000 -0.01500 0.00000
Mn1 -0.00033 -0.00010 0.00013
Mn2 0.00079 -0.00045 0.00153
Mn3 0.02815 0.28092 -0.03627
Mn4 -0.00821 -0.00993 0.02695
Mn5 0.00024 0.00065 -0.00199
Mn6 0.00380 -0.19245 -0.00066
Mn7 -0.00233 -0.00006 -0.00080
Mn8 -0.00019 0.00412 -0.00112
Mn9 -0.00013 0.00070 -0.00152
Mn10 -0.00084 -0.00358 -0.00128
Mn11 0.00031 -0.00790 -0.00210
Mn12 -0.00838 -0.01770 0.02537
Mn13 -0.02451 -0.01296 0.00267
Mn14 0.00168 0.00410 -0.00252
Mn15 0.00260 0.00018 -0.00298
Mn16 -0.00044 0.00375 0.00011
Mn17 0.00043 -0.00054 0.00024
Mn18 0.00096 -0.00486 0.00010
Re1 0.00758 -0.00006 0.00124
Re2 0.00090 -0.00279 -0.00357
Re3 0.01251 -0.01690 0.01167
Re4 0.00428 0.00108 -0.00470
Re5 -0.00843 -0.00533 -0.00758
Re6 -0.00720 -0.00638 -0.01427
Re7 0.00160 -0.00001 0.00231
Re8 0.00578 -0.00039 0.00367
Re9 -0.00112 -0.00299 0.00848
Re10 -0.00019 0.00033 -0.00155
Re11 -0.00045 -0.00291 -0.00137
Re12 0.00319 -0.00480 -0.00103
Th1 -0.00578 -0.00047 0.00059
Th2 -0.00303 0.00051 -0.00633
Th3 -0.00057 0.00017 0.00572
Th4 -0.00969 -0.00292 0.00340
Th5 0.00541 -0.00038 0.00004
Th6 0.00162 0.00035 -0.00255

Mn3 moved by -0.00386 0.00000 0.01449
Mn1 -0.00044 -0.00016 -0.00027
Mn2 -0.00019 0.00326 0.00414
Mn3 0.04209 0.03919 -0.18910
Mn4 -0.01286 -0.02849 0.05295
Mn5 0.00037 0.00026 0.00064
Mn6 0.00107 0.00163 -0.00684
Mn7 -0.00256 0.00032 -0.00047
Mn8 0.00027 0.00399 -0.00078
Mn9 -0.00070 -0.00054 -0.00064
Mn10 -0.00013 -0.00303 -0.00074
Mn11 -0.00002 0.00105 0.00511
Mn12 -0.01574 -0.03209 0.05773
Mn13 -0.01418 -0.00436 0.00010
Mn14 -0.00047 -0.00014 0.00022
Mn15 0.00255 0.00116 0.00072
Mn16 -0.00132 0.00279 0.00056
Mn17 -0.00012 -0.00056 -0.00105
Mn18 -0.00050 -0.00346 0.00067
Re1 0.00623 0.00005 0.00082
Re2 0.00048 0.00244 0.00363
Re3 0.01274 -0.01334 0.01539
Re4 -0.00129 0.00114 -0.00255
Re5 0.00853 0.00959 0.01602
Re6 0.00194 0.01399 0.02223
Re7 0.00075 -0.00009 0.00265
Re8 0.00435 -0.00028 0.00333
Re9 0.00452 -0.00458 0.00426
Re10 -0.00029 -0.00025 -0.00163
Re11 -0.01396 0.00225 0.00663
Re12 -0.02056 0.01047 0.00929
Th1 -0.00394 -0.00075 -0.00036
Th2 0.00311 -0.00015 -0.00512
Th3 -0.00011 0.00021 0.00507
Th4 -0.00532 -0.00229 -0.00068
Th5 0.00426 0.00031 0.00006
Th6 0.00143 0.00046 -0.00203

Mn3 moved by 0.00386 0.00000 -0.01449
Mn1 -0.00068 -0.00018 -0.00032
Mn2 0.00123 -0.00281 -0.00355
Mn3 -0.04127 -0.04614 0.18998
Mn4 0.01449 0.02838 -0.04848
Mn5 -0.00047 -0.00029 -0.00064
Mn6 -0.00006 0.00461 0.00751
Mn7 -0.00150 -0.00013 -0.00059
Mn8 -0.00102 0.00345 -0.00249
Mn9 -0.00037 0.00051 -0.00105
Mn10 -0.00114 -0.00370 -0.00152
Mn11 0.00068 -0.00854 -0.00176
Mn12 0.01716 0.03330 -0.05801
Mn13 0.01394 0.00434 -0.00006
Mn14 0.00160 0.00682 0.00203
Mn15 0.00160 -0.00130 0.00033
Mn16 0.00047 0.00474 -0.00236
Mn17 -0.00202 -0.00058 -0.00157
Mn18 -0.00047 -0.00320 -0.00092
Re1 0.00670 -0.00058 0.00189
Re2 -0.00179 -0.00180 -0.00205
Re3 -0.01209 0.01312 -0.01227
Re4 -0.00139 -0.00086 -0.00243
Re5 -0.00742 -0.01054 -0.01847
Re6 -0.00853 -0.01285 -0.02866
Re7 0.00178 -0.00026 0.00232
Re8 0.00260 -0.00009 0.00434
Re9 -0.00750 0.00575 -0.00047
Re10 0.00034 0.00006 -0.00154
Re11 0.01603 -0.00301 -0.00980
Re12 0.00840 -0.01045 -0.01255
Th1 -0.00612 0.00151 0.00066
Th2 -0.00262 -0.00042 -0.00570
Th3 -0.00028 0.00031 0.00575
Th4 0.00208 0.00164 0.00488
Th5 0.00589 -0.00103 -0.00038
Th6 0.00175 0.00022 -0.00205

Mn3 moved by 0.01483 -0.00225 0.00000
Mn1 -0.00060 -0.00010 -0.00013
Mn2 0.00239 0.00099 0.00019
Mn3 -0.12639 0.01178 0.00286
Mn4 -0.00020 0.00658 -0.01247
Mn5 0.00054 0.00041 0.00029
Mn6 -0.00311 -0.02266 -0.00052
Mn7 -0.00176 0.00000 -0.00055
Mn8 0.00008 0.00364 -0.00169
Mn9 -0.00029 0.00053 -0.00072
Mn10 -0.00017 -0.00408 -0.00036
Mn11 -0.00003 -0.00569 -0.00202
Mn12 0.00156 0.00529 -0.00927
Mn13 0.03660 0.01911 -0.00344
Mn14 -0.00004 0.00506 0.00085
Mn15 0.00265 -0.00005 -0.00131
Mn16 0.00388 0.00383 -0.00053
Mn17 -0.00072 -0.00145 -0.00191
Mn18 -0.00105 -0.00222 -0.00032
Re1 0.00660 -0.00001 0.00120
Re2 -0.00019 -0.00215 0.00199
Re3 0.02149 -0.01683 0.02419
Re4 0.00733 0.00207 -0.00337
Re5 0.00243 0.00640 0.00580
Re6 -0.00130 0.00407 0.00647
Re7 0.00135 -0.00016 0.00205
Re8 0.00727 -0.00062 0.00452
Re9 0.00839 -0.00780 0.00973
Re10 -0.00012 0.00086 -0.00198
Re11 0.00899 -0.00260 -0.00798
Re12 0.00731 -0.01053 -0.01053
Th1 -0.00611 -0.00030 0.00022
Th2 -0.00091 -0.00079 -0.00530
Th3 -0.00132 0.00026 0.00561
Th4 0.01676 0.00897 0.00033
Th5 0.00691 -0.00167 0.00026
Th6 0.00176 -0.00013 -0.00217

Mn3 moved by -0.01483 0.00225 0.00000
Mn1 -0.00055 -0.00025 -0.00049
Mn2 -0.00123 -0.00067 0.00045
Mn3 0.12774 -0.01873 -0.00152
Mn4 0.00248 -0.00535 0.01489
Mn5 -0.00053 -0.00039 -0.00032
Mn6 0.00412 0.02943 0.00074
Mn7 -0.00229 0.00018 -0.00048
Mn8 -0.00079 0.00387 -0.00161
Mn9 -0.00075 -0.00060 -0.00102
Mn10 -0.00109 -0.00267 -0.00193
Mn11 0.00071 -0.00190 0.00524
Mn12 -0.00069 -0.00519 0.01087
Mn13 -0.03776 -0.01985 0.00356
Mn14 0.00129 0.00173 0.00137
Mn15 0.00148 -0.00019 0.00230
Mn16 -0.00485 0.00385 -0.00133
Mn17 -0.00142 0.00032 -0.00064
Mn18 0.00005 -0.00456 0.00005
Re1 0.00634 -0.00055 0.00152
Re2 -0.00124 0.00277 -0.00034
Re3 -0.02056 0.01627 -0.01991
Re4 -0.00978 -0.00170 -0.00162
Re5 -0.00103 -0.00713 -0.00766
Re6 -0.00551 -0.00364 -0.01402
Re7 0.00122 -0.00018 0.00293
Re8 -0.00047 0.00026 0.00323
Re9 -0.01178 0.00933 -0.00624
Re10 0.00015 -0.00104 -0.00114
Re11 -0.00690 0.00188 0.00475
Re12 -0.01979 0.01082 0.00741
Th1 -0.00398 0.00106 0.00008
Th2 0.00126 0.00027 -0.00550
Th3 0.00093 0.00027 0.00519
Th4 -0.01939 -0.00946 0.00369
Th5 0.00321 0.00093 -0.00059
Th6 0.00140 0.00081 -0.00193

Mn4 moved by 0.01483 -0.00225 0.00000
Mn1 -0.00101 -0.00013 -0.00096
Mn2 0.01210 0.00028 0.01498
Mn3 -0.00072 0.00370 -0.00880
Mn4 -0.18132 0.02488 0.02995
Mn5 -0.00014 0.00011 0.00008
Mn6 0.00160 -0.00738 -0.01796
Mn7 -0.00097 0.00016 -0.00116
Mn8 -0.00057 0.00399 -0.00079
Mn9 0.00257 -0.00032 -0.00003
Mn10 -0.00059 -0.00361 -0.00031
Mn11 0.00273 0.00520 -0.01272
Mn12 0.00125 -0.00046 0.00068
Mn13 0.02105 -0.00066 0.02709
Mn14 0.00494 -0.01047 -0.02218
Mn15 0.00229 -0.00021 -0.00047
Mn16 -0.00018 0.00227 0.00008
Mn17 0.00039 -0.00072 0.00002
Mn18 -0.00047 -0.00182 0.00080
Re1 0.01037 -0.00036 0.00356
Re2 0.04153 0.00064 -0.01238
Re3 0.05577 -0.00090 -0.00880
Re4 0.00317 0.00051 -0.00246
Re5 0.00012 -0.00014 -0.00628
Re6 0.01231 -0.00964 0.00325
Re7 0.00118 -0.00017 0.00331
Re8 0.00373 -0.00005 0.00469
Re9 -0.00303 0.00029 -0.00109
Re10 -0.00005 -0.00027 -0.00191
Re11 0.01522 -0.00552 0.00710
Re12 -0.00561 0.00060 0.00424
Th1 -0.00647 0.00024 -0.00026
Th2 0.00082 -0.00026 -0.00481
Th3 0.00083 0.00026 0.00420
Th4 -0.00107 -0.00008 0.00032
Th5 0.00598 -0.00033 0.00089
Th6 0.00224 0.00035 -0.00186

Mn4 moved by -0.01483 0.00225 0.00000
Mn1 -0.00016 -0.00022 0.00037
Mn2 -0.01062 0.00009 -0.01377
Mn3 0.00146 -0.01145 0.01096
Mn4 0.18332 -0.02351 -0.02687
Mn5 0.00023 -0.00012 -0.00012
Mn6 -0.00083 0.01412 0.01826
Mn7 -0.00309 0.00001 0.00012
Mn8 -0.00016 0.00356 -0.00252
Mn9 -0.00374 0.00028 -0.00160
Mn10 -0.00065 -0.00321 -0.00195
Mn11 -0.00176 -0.01269 0.01566
Mn12 -0.00016 0.00049 0.00090
Mn13 -0.02144 0.00062 -0.02777
Mn14 -0.00350 0.01729 0.02424
Mn15 0.00176 0.00003 0.00144
Mn16 -0.00071 0.00524 -0.00200
Mn17 -0.00256 -0.00043 -0.00259
Mn18 -0.00045 -0.00484 -0.00112
Re1 0.00249 -0.00016 -0.00096
Re2 -0.04506 -0.00008 0.01470
Re3 -0.05345 0.00115 0.01120
Re4 -0.00562 -0.00015 -0.00252
Re5 0.00113 -0.00046 0.00492
Re6 -0.01922 0.00941 -0.01090
Re7 0.00139 -0.00017 0.00176
Re8 0.00313 -0.00027 0.00301
Re9 0.00038 0.00083 0.00494
Re10 0.00014 0.00007 -0.00132
Re11 -0.01272 0.00480 -0.01106
Re12 -0.00726 -0.00007 -0.00670
Th1 -0.00364 0.00050 0.00057
Th2 -0.00047 -0.00027 -0.00602
Th3 -0.00120 0.00026 0.00657
Th4 -0.00203 -0.00058 0.00364
Th5 0.00416 -0.00042 -0.00124
Th6 0.00091 0.00033 -0.00225

Mn4 moved by -0.00386 0.00000 0.01449
Mn1 -0.00040 -0.00017 0.00021
Mn2 0.01342 0.00018 0.01333
Mn3 -0.01630 -0.03047 0.04981
Mn4 0.07585 0.00059 -0.25755
Mn5 -0.00197 0.00000 -0.00206
Mn6 -0.01628 0.03003 0.04903
Mn7 -0.00278 0.00008 -0.00034
Mn8 -0.00011 0.00403 -0.00167
Mn9 0.00016 -0.00001 -0.00193
Mn10 -0.00036 -0.00365 -0.00114
Mn11 -0.01496 -0.03355 0.06268
Mn12 0.00084 0.00002 -0.00220
Mn13 0.02001 0.00002 0.02475
Mn14 -0.01470 0.03315 0.06213
Mn15 0.00334 -0.00008 -0.00032
Mn16 -0.00130 0.00271 -0.00114
Mn17 -0.00019 -0.00057 -0.00005
Mn18 -0.00132 -0.00227 -0.00035
Re1 0.00322 -0.00028 -0.00027
Re2 -0.02172 0.00030 0.00597
Re3 -0.03091 0.00010 0.00371
Re4 -0.00067 0.00017 -0.00192
Re5 0.00556 -0.00031 0.00183
Re6 0.00002 0.00014 -0.00284
Re7 0.00229 -0.00017 0.00239
Re8 0.00395 -0.00016 0.00407
Re9 -0.00416 0.00055 0.00070
Re10 -0.00062 -0.00010 -0.00247
Re11 0.01154 -0.00055 -0.00232
Re12 -0.00795 0.00027 -0.00464
Th1 -0.00450 0.00038 -0.00035
Th2 -0.00149 -0.00026 -0.00618
Th3 -0.00085 0.00026 0.00568
Th4 -0.00244 -0.00033 0.00483
Th5 0.00454 -0.00038 0.00084
Th6 0.00126 0.00033 -0.00220

Mn4 moved by 0.00386 0.00000 -0.01449
Mn1 -0.00074 -0.00018 -0.00082
Mn2 -0.01200 0.00017 -0.01255
Mn3 0.01799 0.02401 -0.04976
Mn4 -0.07456 0.00056 0.26039
Mn5 0.00185 0.00000 0.00196
Mn6 0.01803 -0.02445 -0.05056
Mn7 -0.00129 0.00010 -0.00072
Mn8 -0.00060 0.00349 -0.00163
Mn9 -0.00123 -0.00005 0.00024
Mn10 -0.00086 -0.00312 -0.00111
Mn11 0.01527 0.02503 -0.05743
Mn12 0.00021 0.00004 0.00369
Mn13 -0.02041 -0.00001 -0.02554
Mn14 0.01553 -0.02537 -0.05792
Mn15 0.00088 -0.00010 0.00130
Mn16 0.00045 0.00485 -0.00068
Mn17 -0.00198 -0.00058 -0.00252
Mn18 0.00041 -0.00441 0.00011
Re1 0.00971 -0.00026 0.00299
Re2 0.02018 0.00029 -0.00435
Re3 0.03124 0.00009 -0.00066
Re4 -0.00190 0.00017 -0.00296
Re5 -0.00403 -0.00029 -0.00333
Re6 -0.00703 0.00019 -0.00516
Re7 0.00025 -0.00017 0.00259
Re8 0.00287 -0.00017 0.00374
Re9 0.00152 0.00055 0.00316
Re10 0.00070 -0.00009 -0.00071
Re11 -0.00872 -0.00054 -0.00127
Re12 -0.00529 0.00027 0.00225
Th1 -0.00551 0.00036 0.00061
Th2 0.00187 -0.00027 -0.00468
Th3 0.00051 0.00027 0.00513
Th4 -0.00071 -0.00035 -0.00082
Th5 0.00551 -0.00037 -0.00110
Th6 0.00189 0.00035 -0.00187

Mn5 moved by 0.01483 -0.00225 0.00000
Mn1 -0.00088 -0.00004 -0.00139
Mn2 0.00013 0.00031 -0.00083
Mn3 0.00090 -0.00388 0.00142
Mn4 0.00089 0.00068 -0.00076
Mn5 -0.25114 0.02167 -0.00483
Mn6 0.00101 0.00366 0.00073
Mn7 -0.00356 0.00026 -0.00138
Mn8 0.04483 0.03162 -0.00788
Mn9 0.01889 -0.00005 0.02192
Mn10 0.05244 -0.03686 -0.00716
Mn11 0.04669 0.02502 -0.00473
Mn12 0.02032 0.00004 0.02421
Mn13 0.00178 -0.00075 -0.00270
Mn14 0.05553 -0.03132 -0.00514
Mn15 0.00051 0.00009 -0.00027
Mn16 0.00002 0.00367 -0.00040
Mn17 -0.00125 -0.00044 -0.00324
Mn18 0.00008 -0.00303 0.00050
Re1 0.00602 -0.00052 0.00310
Re2 -0.00125 -0.00445 0.00822
Re3 0.00001 0.00018 0.00083
Re4 -0.00147 0.00013 -0.00262
Re5 0.00007 -0.00514 0.00660
Re6 -0.00469 0.00018 -0.00388
Re7 0.00113 -0.00021 0.00239
Re8 0.00225 -0.00016 0.00386
Re9 0.00729 0.00037 -0.01065
Re10 0.00004 0.00000 -0.00235
Re11 0.01023 -0.00076 -0.01480
Re12 -0.00701 0.00000 0.00048
Th1 -0.00524 0.00025 0.00037
Th2 0.00037 -0.00030 -0.00578
Th3 -0.00006 0.00023 0.00504
Th4 -0.00144 -0.00031 0.00257
Th5 0.00482 -0.00049 0.00003
Th6 0.00174 0.00037 -0.00149

Mn5 moved by -0.00386 0.00000 0.01449
Mn1 -0.00073 -0.00017 -0.00012
Mn2 0.00033 0.00018 0.00050
Mn3 0.00092 -0.00184 0.00156
Mn4 0.00114 0.00057 -0.00015
Mn5 0.06069 -0.00004 -0.14208
Mn6 0.00094 0.00140 0.00077
Mn7 -0.00075 0.00009 -0.00046
Mn8 -0.01820 -0.00502 0.00151
Mn9 0.01849 -0.00003 0.02199
Mn10 -0.01846 0.00540 0.00205
Mn11 -0.01742 -0.01260 0.00483
Mn12 0.02027 0.00003 0.02437
Mn13 -0.00379 0.00001 0.00765
Mn14 -0.01716 0.01224 0.00433
Mn15 0.00325 -0.00009 0.00060
Mn16 0.00000 0.00576 -0.00026
Mn17 -0.00085 -0.00057 -0.00278
Mn18 -0.00004 -0.00532 0.00053
Re1 0.00504 -0.00028 0.00360
Re2 0.00443 0.00030 0.01317
Re3 0.00007 0.00010 0.00141
Re4 -0.00084 0.00017 -0.00232
Re5 0.00582 -0.00029 0.01222
Re6 -0.00603 0.00016 -0.00152
Re7 0.00175 -0.00017 0.00271
Re8 0.00088 -0.00017 0.00628
Re9 -0.01791 0.00055 0.02281
Re10 0.00013 -0.00009 -0.00182
Re11 -0.01413 -0.00055 0.01754
Re12 -0.00784 0.00026 0.00075
Th1 -0.00492 0.00038 0.00015
Th2 -0.00050 -0.00027 -0.00566
Th3 -0.00093 0.00026 0.00512
Th4 -0.00099 -0.00034 0.00248
Th5 0.00514 -0.00037 -0.00022
Th6 0.00220 0.00034 -0.00155

Mn7 moved by 0.01483 -0.00225 0.00000
Mn1 0.00550 -0.00591 -0.00501
Mn2 0.00098 0.00020 -0.00064
Mn3 0.00076 -0.00352 0.00042
Mn4 0.00215 0.00065 0.00081
Mn5 -0.00155 0.00018 0.00087
Mn6 0.00078 0.00305 -0.00030
Mn7 -0.11305 0.01460 0.00105
Mn8 0.02455 -0.01689 0.01663
Mn9 0.02712 -0.00043 -0.01280
Mn10 0.01994 0.01428 0.01376
Mn11 0.00022 -0.00374 0.00149
Mn12 0.00034 -0.00005 0.00037
Mn13 -0.00151 0.00002 -0.00036
Mn14 0.00062 0.00338 0.00104
Mn15 0.00142 -0.00009 0.00060
Mn16 0.00006 0.00325 -0.00050
Mn17 -0.00084 -0.00069 0.00007
Mn18 0.00004 -0.00273 0.00068
Re1 0.01742 -0.00497 -0.00823
Re2 -0.00033 0.00002 0.00086
Re3 -0.00255 0.00014 0.00214
Re4 -0.00270 0.00007 -0.00206
Re5 0.00131 -0.00019 0.00000
Re6 -0.00207 0.00020 -0.00322
Re7 0.00269 -0.00014 0.00308
Re8 0.00334 -0.00075 0.00253
Re9 -0.00015 0.00050 -0.00228
Re10 -0.00117 -0.00003 -0.00061
Re11 0.00127 -0.00063 -0.00089
Re12 -0.00561 0.00029 -0.00169
Th1 -0.00041 -0.00039 0.00312
Th2 0.00088 -0.00015 -0.00496
Th3 0.01907 0.00018 -0.00950
Th4 -0.00046 -0.00033 0.00150
Th5 0.00369 -0.00022 -0.00007
Th6 -0.00174 0.00086 0.00210

Mn7 moved by -0.01483 0.00225 0.00000
Mn1 -0.00664 0.00569 0.00425
Mn2 0.00016 0.00015 0.00124
Mn3 0.00013 -0.00404 0.00141
Mn4 0.00004 0.00050 0.00176
Mn5 0.00150 -0.00017 -0.00087
Mn6 0.00018 0.00363 0.00055
Mn7 0.10679 -0.01413 -0.00254
Mn8 -0.02450 0.02376 -0.01931
Mn9 -0.02704 0.00039 0.01060
Mn10 -0.02075 -0.02057 -0.01562
Mn11 0.00052 -0.00375 0.00177
Mn12 0.00072 0.00011 0.00133
Mn13 0.00147 -0.00002 0.00032
Mn14 0.00064 0.00336 0.00118
Mn15 0.00264 -0.00009 0.00046
Mn16 -0.00093 0.00432 -0.00136
Mn17 -0.00138 -0.00046 -0.00259
Mn18 -0.00098 -0.00394 -0.00095
Re1 -0.00425 0.00413 0.01065
Re2 -0.00097 0.00057 0.00072
Re3 0.00252 0.00004 0.00102
Re4 0.00028 0.00027 -0.00295
Re5 0.00011 -0.00039 -0.00156
Re6 -0.00483 0.00013 -0.00452
Re7 -0.00013 -0.00020 0.00186
Re8 0.00353 0.00040 0.00511
Re9 -0.00260 0.00059 0.00596
Re10 0.00117 -0.00015 -0.00255
Re11 0.00151 -0.00047 -0.00283
Re12 -0.00739 0.00026 -0.00101
Th1 -0.00978 0.00121 -0.00295
Th2 -0.00051 -0.00037 -0.00583
Th3 -0.01995 0.00031 0.02084
Th4 -0.00267 -0.00035 0.00258
Th5 0.00637 -0.00052 -0.00028
Th6 0.00500 -0.00018 -0.00591

Mn7 moved by -0.00386 0.00000 0.01449
Mn1 -0.00348 -0.00018 0.01209
Mn2 0.00075 0.00018 0.00042
Mn3 0.00037 -0.00360 0.00109
Mn4 0.00018 0.00058 0.00144
Mn5 -0.00041 0.00000 -0.00036
Mn6 0.00042 0.00315 0.00030
Mn7 0.02808 0.00010 -0.12112
Mn8 0.00762 -0.00236 0.00444
Mn9 -0.02213 -0.00003 0.00680
Mn10 0.00735 0.00273 0.00496
Mn11 0.00073 -0.00379 0.00148
Mn12 0.00095 0.00004 0.00059
Mn13 0.00034 0.00000 -0.00025
Mn14 0.00100 0.00341 0.00096
Mn15 0.00226 -0.00010 0.00039
Mn16 -0.00179 0.00743 -0.00123
Mn17 -0.00210 -0.00057 -0.00272
Mn18 -0.00185 -0.00698 -0.00043
Re1 -0.00547 -0.00025 0.01020
Re2 -0.00124 0.00029 0.00325
Re3 -0.00037 0.00010 0.00073
Re4 -0.00101 0.00018 -0.00315
Re5 0.00067 -0.00031 0.00000
Re6 -0.00371 0.00016 -0.00400
Re7 0.00003 -0.00018 0.00512
Re8 0.01229 -0.00018 0.03487
Re9 -0.00269 0.00055 0.00393
Re10 -0.00083 -0.00009 -0.00310
Re11 0.00159 -0.00055 -0.00138
Re12 -0.00684 0.00026 -0.00164
Th1 -0.00207 0.00038 0.00255
Th2 -0.00141 -0.00027 -0.00557
Th3 -0.01728 0.00025 0.01103
Th4 -0.00165 -0.00034 0.00234
Th5 0.00620 -0.00037 0.00121
Th6 0.00554 0.00034 0.03476

Mn7 moved by 0.00386 0.00000 -0.01449
Mn1 0.00228 -0.00017 -0.01265
Mn2 0.00038 0.00017 0.00019
Mn3 0.00051 -0.00396 0.00073
Mn4 0.00198 0.00056 0.00114
Mn5 0.00040 0.00000 0.00038
Mn6 0.00052 0.00353 -0.00006
Mn7 -0.03265 0.00008 0.11971
Mn8 -0.00842 0.00996 -0.00780
Mn9 0.02161 -0.00003 -0.00854
Mn10 -0.00867 -0.00959 -0.00728
Mn11 0.00002 -0.00372 0.00179
Mn12 0.00014 0.00002 0.00112
Mn13 -0.00032 0.00000 0.00027
Mn14 0.00027 0.00335 0.00128
Mn15 0.00181 -0.00008 0.00067
Mn16 0.00096 0.00029 -0.00064
Mn17 -0.00010 -0.00058 0.00008
Mn18 0.00095 0.00015 0.00015
Re1 0.01895 -0.00029 -0.00778
Re2 -0.00022 0.00030 -0.00168
Re3 0.00034 0.00009 0.00242
Re4 -0.00159 0.00016 -0.00187
Re5 0.00065 -0.00028 -0.00161
Re6 -0.00318 0.00017 -0.00373
Re7 0.00255 -0.00016 -0.00018
Re8 -0.00509 -0.00015 -0.02537
Re9 -0.00014 0.00055 -0.00015
Re10 0.00081 -0.00010 -0.00001
Re11 0.00120 -0.00055 -0.00232
Re12 -0.00614 0.00028 -0.00112
Th1 -0.00810 0.00036 -0.00221
Th2 0.00180 -0.00026 -0.00525
Th3 0.01662 0.00027 -0.00017
Th4 -0.00148 -0.00034 0.00173
Th5 0.00388 -0.00037 -0.00149
Th6 -0.00254 0.00034 -0.03976

Mn8 moved by 0.00000 0.01500 0.00000
Mn1 0.01524 0.00305 -0.00171
Mn2 0.00088 0.00027 0.00006
Mn3 0.00026 -0.00413 0.00112
Mn4 0.00129 0.00051 0.00156
Mn5 0.03142 0.01918 -0.00072
Mn6 0.00114 0.00351 -0.00007
Mn7 -0.02128 0.00981 -0.01190
Mn8 -0.03989 -0.26247 0.03473
Mn9 0.00361 0.01133 -0.02540
Mn10 -0.00259 0.17019 -0.00703
Mn11 0.00085 -0.00316 0.00119
Mn12 -0.00149 0.00044 -0.00061
Mn13 -0.00007 -0.00050 0.00284
Mn14 -0.00132 0.00357 0.00164
Mn15 0.00200 -0.00017 0.00050
Mn16 -0.00173 0.00805 0.00359
Mn17 0.01052 0.01571 -0.02837
Mn18 -0.00202 -0.00414 0.00291
Re1 0.01635 0.01296 0.01660
Re2 -0.00375 0.00209 0.00398
Re3 0.00005 0.00004 0.00234
Re4 -0.00204 0.00042 -0.00290
Re5 -0.00010 0.00187 -0.00582
Re6 -0.00439 0.00003 -0.00422
Re7 0.00118 -0.00083 0.00236
Re8 -0.00607 -0.00082 0.00661
Re9 0.01074 0.00580 0.00676
Re10 -0.00067 0.00418 -0.00161
Re11 0.00043 0.00281 0.00157
Re12 -0.00791 0.00110 -0.00161
Th1 -0.00495 0.00028 0.00085
Th2 0.00095 -0.00029 -0.00532
Th3 -0.00074 0.00014 0.00478
Th4 -0.00137 -0.00040 0.00191
Th5 0.00499 -0.00021 -0.00016
Th6 0.00046 -0.00023 -0.00044

Mn8 moved by 0.00000 -0.01500 0.00000
Mn1 -0.01587 -0.00327 0.00107
Mn2 0.00023 0.00008 0.00054
Mn3 0.00061 -0.00337 0.00066
Mn4 0.00088 0.00064 0.00089
Mn5 -0.03169 -0.01914 0.00070
Mn6 -0.00022 0.00311 0.00029
Mn7 0.01692 -0.00953 0.01103
Mn8 0.03908 0.26895 -0.03730
Mn9 -0.00527 -0.01134 0.02423
Mn10 0.00128 -0.17579 0.00503
Mn11 -0.00010 -0.00423 0.00208
Mn12 0.00255 -0.00035 0.00235
Mn13 0.00002 0.00058 -0.00280
Mn14 0.00260 0.00310 0.00059
Mn15 0.00202 0.00002 0.00057
Mn16 0.00081 -0.00045 -0.00566
Mn17 -0.01255 -0.01722 0.02610
Mn18 0.00110 -0.00263 -0.00347
Re1 -0.00344 -0.01371 -0.01464
Re2 0.00249 -0.00167 -0.00266
Re3 -0.00007 0.00015 0.00071
Re4 -0.00051 -0.00011 -0.00208
Re5 0.00123 -0.00248 0.00414
Re6 -0.00244 0.00033 -0.00356
Re7 0.00143 0.00047 0.00269
Re8 0.01319 0.00058 0.00064
Re9 -0.01328 -0.00466 -0.00286
Re10 0.00072 -0.00425 -0.00165
Re11 0.00237 -0.00396 -0.00521
Re12 -0.00510 -0.00050 -0.00102
Th1 -0.00504 0.00044 -0.00048
Th2 -0.00052 -0.00024 -0.00553
Th3 0.00042 0.00033 0.00604
Th4 -0.00185 -0.00028 0.00222
Th5 0.00512 -0.00055 -0.00015
Th6 0.00287 0.00098 -0.00352

Mn8 moved by -0.00386 0.00000 0.01449
Mn1 -0.00837 -0.00579 -0.00399
Mn2 0.00038 0.00012 0.00056
Mn3 0.00023 -0.00418 0.00154
Mn4 0.00190 0.00017 0.00144
Mn5 -0.01880 -0.00648 0.00289
Mn6 0.00115 0.00323 0.00056
Mn7 0.00790 -0.00683 0.00608
Mn8 0.05541 0.04832 -0.18511
Mn9 -0.01020 -0.03231 0.05139
Mn10 -0.00112 0.00217 -0.00757
Mn11 -0.00115 -0.00430 0.00201
Mn12 0.00142 0.00029 0.00055
Mn13 -0.00014 0.00102 0.00185
Mn14 0.00063 0.00236 0.00030
Mn15 0.00193 0.00003 0.00026
Mn16 -0.00326 0.00748 0.00182
Mn17 -0.02044 -0.03187 0.05877
Mn18 0.00002 -0.00729 -0.00056
Re1 0.01996 0.01282 0.01959
Re2 -0.01727 0.00464 0.01012
Re3 -0.00006 -0.00009 0.00087
Re4 -0.00140 0.00009 -0.00221
Re5 0.00752 -0.00453 0.00198
Re6 -0.00317 0.00029 -0.00419
Re7 0.00064 -0.00107 0.00170
Re8 -0.01207 0.00430 0.02038
Re9 0.00396 0.01092 0.01545
Re10 -0.00246 0.00286 0.00130
Re11 0.00094 0.00299 0.00167
Re12 -0.00516 0.00002 -0.00163
Th1 -0.00401 0.00068 0.00070
Th2 0.00025 -0.00071 -0.00535
Th3 -0.00023 0.00089 0.00544
Th4 -0.00163 -0.00044 0.00195
Th5 0.00438 -0.00030 -0.00012
Th6 0.00232 0.00051 -0.00045

Mn8 moved by 0.00386 0.00000 -0.01449
Mn1 0.00752 0.00563 0.00333
Mn2 0.00077 0.00023 0.00001
Mn3 0.00067 -0.00330 0.00029
Mn4 0.00023 0.00098 0.00116
Mn5 0.01935 0.00649 -0.00277
Mn6 -0.00018 0.00342 -0.00032
Mn7 -0.01233 0.00707 -0.00728
Mn8 -0.05654 -0.04164 0.18222
Mn9 0.00942 0.03363 -0.05485
Mn10 0.00012 -0.00842 0.00501
Mn11 0.00188 -0.00320 0.00124
Mn12 -0.00038 -0.00029 0.00122
Mn13 0.00023 -0.00103 -0.00191
Mn14 0.00071 0.00438 0.00199
Mn15 0.00209 -0.00022 0.00080
Mn16 0.00252 0.00011 -0.00370
Mn17 0.01776 0.02952 -0.05921
Mn18 -0.00097 0.00063 0.00042
Re1 -0.00732 -0.01411 -0.01786
Re2 0.01667 -0.00438 -0.00939
Re3 0.00001 0.00026 0.00232
Re4 -0.00112 0.00026 -0.00280
Re5 -0.00611 0.00402 -0.00366
Re6 -0.00373 0.00004 -0.00349
Re7 0.00193 0.00070 0.00330
Re8 0.01812 -0.00427 -0.01197
Re9 -0.00655 -0.00932 -0.01090
Re10 0.00244 -0.00299 -0.00447
Re11 0.00176 -0.00419 -0.00545
Re12 -0.00779 0.00053 -0.00110
Th1 -0.00610 0.00004 -0.00040
Th2 0.00013 0.00018 -0.00546
Th3 -0.00021 -0.00036 0.00537
Th4 -0.00155 -0.00023 0.00216
Th5 0.00573 -0.00043 -0.00019
Th6 0.00083 0.00026 -0.00366

Mn8 moved by 0.01483 -0.00225 0.00000
Mn1 0.03135 0.01769 -0.00014
Mn2 0.00027 0.00036 0.00084
Mn3 0.00088 -0.00390 0.00165
Mn4 0.00095 0.00140 0.00145
Mn5 0.04567 0.02458 -0.00484
Mn6 0.00088 0.00309 0.00082
Mn7 0.02274 -0.01483 0.01509
Mn8 -0.15377 0.00460 0.00775
Mn9 -0.00194 0.00410 -0.00986
Mn10 -0.00773 -0.02729 -0.00287
Mn11 0.00495 -0.00342 0.00142
Mn12 0.00061 -0.00030 -0.00011
Mn13 0.00058 -0.00024 -0.00036
Mn14 0.00028 0.00535 0.00084
Mn15 0.00195 0.00043 0.00088
Mn16 -0.00060 0.00327 -0.00207
Mn17 0.00044 0.00346 -0.01173
Mn18 -0.00105 -0.00219 -0.00189
Re1 0.01241 0.00020 0.00512
Re2 0.01240 -0.00553 -0.00797
Re3 0.00035 0.00002 0.00123
Re4 -0.00086 -0.00044 -0.00190
Re5 0.01121 -0.00912 0.00688
Re6 -0.00256 -0.00007 -0.00417
Re7 0.00226 0.00066 0.00294
Re8 0.01770 -0.00174 -0.00498
Re9 -0.00058 0.00801 0.01102
Re10 0.00131 -0.00481 -0.00293
Re11 0.00263 -0.00286 -0.00038
Re12 -0.00213 -0.00005 -0.00104
Th1 -0.00460 0.00010 -0.00072
Th2 -0.00004 0.00001 -0.00542
Th3 -0.00148 0.00018 0.00632
Th4 -0.00149 -0.00016 0.00194
Th5 0.00477 0.00020 -0.00006
Th6 0.00226 -0.00079 -0.00276

Mn8 moved by -0.01483 0.00225 0.00000
Mn1 -0.03351 -0.01890 -0.00045
Mn2 0.00086 -0.00001 -0.00023
Mn3 0.00001 -0.00367 0.00019
Mn4 0.00117 -0.00024 0.00110
Mn5 -0.04458 -0.02369 0.00480
Mn6 0.00012 0.00358 -0.00052
Mn7 -0.02786 0.01560 -0.01673
Mn8 0.15376 0.00291 -0.01092
Mn9 0.00055 -0.00449 0.00865
Mn10 0.00622 0.02082 0.00047
Mn11 -0.00415 -0.00419 0.00192
Mn12 0.00046 0.00036 0.00184
Mn13 -0.00063 0.00021 0.00035
Mn14 0.00105 0.00153 0.00141
Mn15 0.00210 -0.00059 0.00019
Mn16 -0.00027 0.00437 0.00024
Mn17 -0.00258 -0.00470 0.00934
Mn18 0.00010 -0.00451 0.00166
Re1 0.00054 -0.00083 -0.00289
Re2 -0.01321 0.00575 0.00896
Re3 -0.00037 0.00019 0.00194
Re4 -0.00174 0.00078 -0.00308
Re5 -0.00920 0.00815 -0.00813
Re6 -0.00435 0.00040 -0.00355
Re7 0.00027 -0.00101 0.00203
Re8 -0.01136 0.00156 0.01323
Re9 -0.00232 -0.00693 -0.00719
Re10 -0.00123 0.00473 -0.00025
Re11 0.00022 0.00175 -0.00342
Re12 -0.01076 0.00064 -0.00172
Th1 -0.00545 0.00064 0.00112
Th2 0.00046 -0.00054 -0.00541
Th3 0.00109 0.00035 0.00445
Th4 -0.00166 -0.00053 0.00213
Th5 0.00531 -0.00095 -0.00026
Th6 0.00093 0.00148 -0.00125

Mn9 moved by 0.01483 -0.00225 0.00000
Mn1 -0.00282 -0.00019 -0.00069
Mn2 0.00066 0.00018 0.00069
Mn3 0.00055 -0.00410 0.00085
Mn4 0.00432 0.00028 0.00282
Mn5 0.01976 0.00000 0.02534
Mn6 0.00071 0.00388 -0.00006
Mn7 0.02442 -0.00034 -0.01540
Mn8 -0.00178 0.00654 -0.00720
Mn9 -0.13567 0.02396 0.02164
Mn10 -0.00017 -0.00953 -0.01631
Mn11 0.00017 -0.00579 0.00250
Mn12 0.00130 -0.00001 0.00211
Mn13 0.00132 -0.00008 0.00087
Mn14 0.00032 0.00530 0.00204
Mn15 0.00183 -0.00017 0.00090
Mn16 0.00072 0.00998 -0.01228
Mn17 -0.00040 -0.00105 -0.00077
Mn18 0.00312 -0.01493 -0.02112
Re1 0.02719 -0.00939 0.01014
Re2 0.01052 -0.00496 0.01073
Re3 -0.00033 0.00010 0.00069
Re4 -0.00060 0.00021 -0.00126
Re5 0.00142 -0.00076 -0.00348
Re6 -0.00051 0.00012 -0.00304
Re7 -0.00036 -0.00014 0.00296
Re8 0.00104 0.00008 0.00887
Re9 0.00080 0.00059 -0.00552
Re10 0.00202 0.00029 -0.00002
Re11 0.03116 -0.00052 -0.01445
Re12 -0.00636 0.00035 -0.00115
Th1 -0.00452 0.00049 -0.00053
Th2 -0.00024 -0.00017 -0.00666
Th3 0.00183 0.00018 0.00503
Th4 -0.00081 -0.00033 0.00186
Th5 0.00317 -0.00035 0.00023
Th6 0.01622 0.00033 0.00965

Mn9 moved by -0.01483 0.00225 0.00000
Mn1 0.00167 -0.00016 0.00011
Mn2 0.00046 0.00018 -0.00011
Mn3 0.00035 -0.00352 0.00098
Mn4 -0.00199 0.00086 -0.00028
Mn5 -0.01945 0.00003 -0.02476
Mn6 0.00026 0.00286 0.00031
Mn7 -0.02974 0.00048 0.01493
Mn8 0.00120 0.00117 0.00346
Mn9 0.13363 -0.02410 -0.02300
Mn10 -0.00087 0.00265 0.01390
Mn11 0.00054 -0.00167 0.00085
Mn12 -0.00025 0.00005 -0.00044
Mn13 -0.00129 0.00009 -0.00079
Mn14 0.00089 0.00142 0.00024
Mn15 0.00222 -0.00001 0.00019
Mn16 -0.00181 -0.00231 0.01059
Mn17 -0.00181 -0.00009 -0.00179
Mn18 -0.00425 0.00809 0.02083
Re1 -0.01429 0.00922 -0.00744
Re2 -0.01137 0.00521 -0.00912
Re3 0.00028 0.00008 0.00249
Re4 -0.00194 0.00014 -0.00377
Re5 -0.00012 0.00016 0.00180
Re6 -0.00631 0.00020 -0.00462
Re7 0.00296 -0.00020 0.00207
Re8 0.00584 -0.00039 -0.00105
Re9 -0.00353 0.00052 0.00901
Re10 -0.00200 -0.00045 -0.00322
Re11 -0.02679 -0.00052 0.01018
Re12 -0.00656 0.00020 -0.00154
Th1 -0.00548 0.00026 0.00086
Th2 0.00064 -0.00035 -0.00416
Th3 -0.00226 0.00034 0.00575
Th4 -0.00234 -0.00035 0.00221
Th5 0.00690 -0.00040 -0.00056
Th6 -0.01338 0.00033 -0.01411

Mn9 moved by -0.00386 0.00000 0.01449
Mn1 0.00097 -0.00018 -0.00172
Mn2 0.00042 0.00018 0.00001
Mn3 0.00062 -0.00307 0.00120
Mn4 0.00103 0.00057 -0.00002
Mn5 0.01763 0.00001 0.02297
Mn6 0.00065 0.00264 0.00040
Mn7 -0.02089 0.00009 0.00811
Mn8 -0.01308 -0.02183 0.05158
Mn9 0.05605 -0.00001 -0.25037
Mn10 -0.01336 0.02221 0.05213
Mn11 -0.00071 -0.00464 0.00076
Mn12 0.00157 0.00003 0.00251
Mn13 0.00073 0.00000 -0.00235
Mn14 -0.00044 0.00426 0.00025
Mn15 0.00161 -0.00009 0.00006
Mn16 -0.01430 -0.02165 0.05669
Mn17 -0.00136 -0.00059 -0.00444
Mn18 -0.01435 0.02208 0.05749
Re1 0.00739 -0.00028 0.00102
Re2 0.00388 0.00030 0.00144
Re3 0.00085 0.00011 0.00165
Re4 -0.00228 0.00017 -0.00271
Re5 -0.00106 -0.00030 -0.00127
Re6 -0.00457 0.00017 -0.00542
Re7 0.00177 -0.00016 0.00362
Re8 0.00269 -0.00017 0.00142
Re9 0.00166 0.00055 0.00246
Re10 0.00198 -0.00010 -0.00329
Re11 -0.01329 -0.00055 0.00321
Re12 -0.00575 0.00026 -0.00127
Th1 -0.00544 0.00036 0.00014
Th2 0.00106 -0.00026 -0.00478
Th3 -0.00164 0.00027 0.00418
Th4 -0.00174 -0.00034 0.00217
Th5 0.00494 -0.00037 -0.00042
Th6 0.00676 0.00034 0.00258

Mn9 moved by 0.00386 0.00000 -0.01449
Mn1 -0.00195 -0.00017 0.00106
Mn2 0.00075 0.00017 0.00060
Mn3 0.00023 -0.00455 0.00059
Mn4 0.00114 0.00057 0.00255
Mn5 -0.01724 -0.00001 -0.02235
Mn6 0.00027 0.00410 -0.00019
Mn7 0.01609 0.00009 -0.00903
Mn8 0.01197 0.02842 -0.05321
Mn9 -0.05760 -0.00005 0.24843
Mn10 0.01172 -0.02806 -0.05271
Mn11 0.00151 -0.00283 0.00251
Mn12 -0.00053 0.00003 -0.00079
Mn13 -0.00061 0.00000 0.00244
Mn14 0.00175 0.00247 0.00197
Mn15 0.00244 -0.00009 0.00103
Mn16 0.01382 0.03035 -0.06032
Mn17 -0.00077 -0.00055 0.00178
Mn18 0.01380 -0.02990 -0.05954
Re1 0.00570 -0.00026 0.00186
Re2 -0.00525 0.00029 -0.00022
Re3 -0.00095 0.00008 0.00149
Re4 -0.00025 0.00017 -0.00230
Re5 0.00226 -0.00029 -0.00034
Re6 -0.00223 0.00016 -0.00222
Re7 0.00082 -0.00018 0.00133
Re8 0.00444 -0.00016 0.00620
Re9 -0.00458 0.00054 0.00134
Re10 -0.00205 -0.00008 0.00016
Re11 0.01611 -0.00054 -0.00697
Re12 -0.00713 0.00028 -0.00145
Th1 -0.00453 0.00038 0.00022
Th2 -0.00066 -0.00026 -0.00606
Th3 0.00125 0.00026 0.00665
Th4 -0.00144 -0.00033 0.00191
Th5 0.00515 -0.00037 0.00015
Th6 -0.00344 0.00034 -0.00660

Mn13 moved by 0.01483 -0.00225 0.00000
Mn1 -0.00008 -0.00012 0.00013
Mn2 0.00103 0.00023 0.00072
Mn3 0.03859 0.01887 -0.00282
Mn4 0.02250 -0.00003 0.02799
Mn5 0.00178 -0.00075 -0.00340
Mn6 0.04539 -0.02329 -0.00325
Mn7 -0.00350 0.00012 -0.00060
Mn8 0.00030 0.00377 -0.00182
Mn9 0.00078 -0.00012 0.00021
Mn10 -0.00004 -0.00324 -0.00099
Mn11 0.00099 -0.00370 0.00146
Mn12 0.00183 -0.00006 0.00187
Mn13 -0.22551 0.01968 -0.01823
Mn14 0.00116 0.00349 0.00125
Mn15 0.00052 -0.00007 0.00048
Mn16 0.03662 0.02568 -0.00454
Mn17 0.01999 -0.00124 0.02468
Mn18 0.04283 -0.02899 -0.00334
Re1 0.00654 -0.00030 0.00025
Re2 0.00608 -0.00002 -0.01230
Re3 0.00089 0.00023 0.00210
Re4 -0.00159 0.00017 -0.00192
Re5 0.00763 -0.00062 -0.01433
Re6 -0.00358 -0.00048 -0.00763
Re7 0.00102 -0.00016 0.00306
Re8 0.00337 -0.00080 0.00008
Re9 -0.00165 -0.00360 0.00965
Re10 0.00088 0.00000 -0.00102
Re11 0.00103 -0.00475 0.00583
Re12 -0.00636 0.00023 -0.00248
Th1 -0.00465 0.00040 -0.00016
Th2 0.00004 -0.00021 -0.00530
Th3 -0.00032 0.00032 0.00555
Th4 -0.00156 -0.00051 0.00168
Th5 0.00541 -0.00034 -0.00050
Th6 0.00166 0.00018 -0.00239

Mn13 moved by -0.00386 0.00000 0.01449
Mn1 -0.00145 -0.00018 -0.00005
Mn2 -0.00025 0.00017 0.00055
Mn3 -0.01402 -0.01261 0.00089
Mn4 0.02269 0.00057 0.02701
Mn5 -0.00310 0.00000 0.00783
Mn6 -0.01400 0.01219 0.00011
Mn7 -0.00197 0.00009 -0.00088
Mn8 -0.00049 0.00653 0.00030
Mn9 -0.00002 -0.00004 -0.00333
Mn10 -0.00077 -0.00615 0.00081
Mn11 0.00031 -0.00104 0.00352
Mn12 0.00096 0.00002 -0.00157
Mn13 0.04090 -0.00004 -0.15431
Mn14 0.00056 0.00067 0.00299
Mn15 0.00208 -0.00009 0.00021
Mn16 -0.01488 -0.00509 -0.00095
Mn17 0.01985 -0.00057 0.02384
Mn18 -0.01493 0.00555 -0.00014
Re1 0.00562 -0.00027 0.00476
Re2 -0.01905 0.00030 0.02396
Re3 0.00173 0.00012 0.00138
Re4 -0.00090 0.00017 -0.00236
Re5 -0.01670 -0.00030 0.02067
Re6 -0.00429 0.00016 0.00066
Re7 0.00166 -0.00017 0.00264
Re8 0.00254 -0.00017 0.00852
Re9 0.00463 0.00056 0.01720
Re10 0.00191 -0.00007 -0.00183
Re11 0.00750 -0.00054 0.01395
Re12 -0.00745 0.00027 0.00201
Th1 -0.00580 0.00036 -0.00003
Th2 0.00081 -0.00026 -0.00510
Th3 0.00043 0.00027 0.00574
Th4 -0.00081 -0.00035 0.00270
Th5 0.00427 -0.00038 -0.00035
Th6 0.00244 0.00034 -0.00139

Re1 moved by 0.01483 -0.00225 0.00000
Mn1 0.00109 -0.00182 -0.00618
Mn2 -0.00010 0.00024 0.00018
Mn3 0.00037 -0.00484 0.00062
Mn4 0.00511 0.00047 -0.00105
Mn5 -0.00048 -0.00025 -0.00150
Mn6 0.00048 0.00447 -0.00006
Mn7 0.00871 -0.00437 -0.00998
Mn8 0.00663 0.01164 0.01235
Mn9 0.02037 -0.00958 0.00564
Mn10 0.00709 -0.01530 0.01730
Mn11 0.00460 -0.00531 0.00417
Mn12 0.00062 0.00010 0.00160
Mn13 0.00016 -0.00005 -0.00088
Mn14 0.00480 0.00470 0.00356
Mn15 0.00291 -0.00007 0.00041
Mn16 0.01343 -0.00683 -0.01418
Mn17 -0.00031 -0.00021 -0.00240
Mn18 0.01027 0.00574 -0.01082
Re1 -0.14562 0.02453 -0.01947
Re2 0.04574 0.00025 0.00876
Re3 -0.00150 0.00007 0.00257
Re4 0.00204 0.00014 -0.00372
Re5 0.00143 -0.00035 -0.00075
Re6 -0.00159 0.00017 -0.00451
Re7 0.00091 -0.00021 0.00860
Re8 0.01017 -0.00037 0.00502
Re9 -0.00241 0.00091 0.00386
Re10 0.00339 -0.00011 0.00151
Re11 0.00260 -0.00051 -0.00185
Re12 -0.00585 0.00029 -0.00251
Th1 0.00138 -0.00048 0.00108
Th2 -0.00214 -0.00025 -0.00446
Th3 -0.00241 0.00044 0.00324
Th4 -0.00436 -0.00042 0.00015
Th5 0.00672 -0.00013 0.00215
Th6 0.00575 -0.00269 0.00156

Re1 moved by -0.01483 0.00225 0.00000
Mn1 -0.00257 0.00148 0.00609
Mn2 0.00119 0.00011 0.00045
Mn3 0.00050 -0.00274 0.00124
Mn4 -0.00276 0.00068 0.00348
Mn5 0.00051 0.00024 0.00164
Mn6 0.00048 0.00225 0.00033
Mn7 -0.01295 0.00474 0.00924
Mn8 -0.00744 -0.00390 -0.01513
Mn9 -0.02110 0.00899 -0.00715
Mn10 -0.00851 0.00825 -0.01894
Mn11 -0.00368 -0.00229 -0.00081
Mn12 0.00043 -0.00003 0.00014
Mn13 -0.00001 0.00004 0.00095
Mn14 -0.00335 0.00213 -0.00122
Mn15 0.00113 -0.00010 0.00064
Mn16 -0.01375 0.01399 0.01147
Mn17 -0.00196 -0.00092 -0.00012
Mn18 -0.01088 -0.01207 0.00991
Re1 0.15603 -0.02474 0.02129
Re2 -0.04473 0.00042 -0.00635
Re3 0.00155 0.00012 0.00064
Re4 -0.00465 0.00021 -0.00144
Re5 0.00000 -0.00023 -0.00082
Re6 -0.00524 0.00014 -0.00319
Re7 0.00171 -0.00015 -0.00371
Re8 -0.00316 -0.00001 0.00292
Re9 -0.00044 0.00017 -0.00035
Re10 -0.00332 -0.00004 -0.00511
Re11 -0.00005 -0.00054 -0.00208
Re12 -0.00708 0.00023 -0.00028
Th1 -0.01231 0.00123 -0.00063
Th2 0.00260 -0.00028 -0.00641
Th3 0.00203 0.00009 0.00758
Th4 0.00120 -0.00026 0.00404
Th5 0.00337 -0.00063 -0.00243
Th6 -0.00277 0.00340 -0.00587

Re1 moved by -0.00386 0.00000 0.01449
Mn1 -0.01478 -0.00017 0.03059
Mn2 0.00137 0.00016 -0.00011
Mn3 0.00032 -0.00336 0.00043
Mn4 0.00228 0.00057 0.00083
Mn5 0.00193 -0.00001 0.00305
Mn6 0.00032 0.00293 -0.00037
Mn7 -0.01436 0.00008 0.00863
Mn8 0.00401 0.01673 0.01511
Mn9 0.00265 -0.00003 -0.00055
Mn10 0.00373 -0.01632 0.01564
Mn11 -0.00044 -0.00363 0.00079
Mn12 0.00066 0.00004 0.00080
Mn13 -0.00108 0.00000 0.00327
Mn14 -0.00018 0.00326 0.00028
Mn15 0.00146 -0.00008 0.00020
Mn16 -0.01211 0.00598 0.01023
Mn17 0.00401 -0.00060 -0.00290
Mn18 -0.01214 -0.00553 0.01104
Re1 0.02576 -0.00027 -0.11449
Re2 -0.00065 0.00032 0.00412
Re3 0.00143 0.00011 0.00173
Re4 -0.00295 0.00015 -0.00478
Re5 -0.00109 -0.00030 0.00274
Re6 -0.00335 0.00014 -0.00422
Re7 0.00397 -0.00018 0.00393
Re8 0.00186 -0.00015 0.00436
Re9 -0.00137 0.00054 0.00468
Re10 0.00099 -0.00011 -0.01052
Re11 0.00054 -0.00054 0.00093
Re12 -0.00774 0.00026 -0.00088
Th1 -0.00087 0.00036 0.00387
Th2 -0.00063 -0.00026 -0.00525
Th3 0.00430 0.00026 0.00518
Th4 -0.00092 -0.00035 0.00285
Th5 0.00578 -0.00035 0.00116
Th6 0.00728 0.00036 0.00761

Re1 moved by 0.00386 0.00000 -0.01449
Mn1 0.01270 -0.00018 -0.02955
Mn2 -0.00022 0.00019 0.00074
Mn3 0.00058 -0.00416 0.00146
Mn4 -0.00008 0.00058 0.00174
Mn5 -0.00182 0.00001 -0.00305
Mn6 0.00064 0.00371 0.00068
Mn7 0.00975 0.00010 -0.00943
Mn8 -0.00455 -0.00833 -0.01734
Mn9 -0.00370 -0.00002 -0.00096
Mn10 -0.00479 0.00867 -0.01683
Mn11 0.00112 -0.00378 0.00244
Mn12 0.00032 0.00002 0.00089
Mn13 0.00113 0.00000 -0.00340
Mn14 0.00137 0.00341 0.00192
Mn15 0.00260 -0.00010 0.00083
Mn16 0.01182 0.00158 -0.01296
Mn17 -0.00624 -0.00054 0.00055
Mn18 0.01179 -0.00114 -0.01219
Re1 -0.01297 -0.00027 0.11450
Re2 -0.00055 0.00027 -0.00227
Re3 -0.00145 0.00007 0.00147
Re4 0.00046 0.00019 -0.00034
Re5 0.00249 -0.00029 -0.00411
Re6 -0.00365 0.00019 -0.00352
Re7 -0.00153 -0.00016 0.00113
Re8 0.00506 -0.00018 0.00360
Re9 -0.00118 0.00056 -0.00092
Re10 -0.00084 -0.00008 0.00681
Re11 0.00225 -0.00055 -0.00475
Re12 -0.00524 0.00027 -0.00191
Th1 -0.00973 0.00038 -0.00347
Th2 0.00111 -0.00027 -0.00557
Th3 -0.00459 0.00026 0.00557
Th4 -0.00222 -0.00033 0.00131
Th5 0.00431 -0.00039 -0.00140
Th6 -0.00412 0.00032 -0.01164

Re2 moved by 0.01483 -0.00225 0.00000
Mn1 0.00133 -0.00035 -0.00067
Mn2 -0.00003 0.00022 -0.00061
Mn3 0.00098 -0.00576 0.00195
Mn4 0.04555 0.00096 -0.00888
Mn5 -0.00056 -0.00482 0.00505
Mn6 0.00044 0.00439 0.00166
Mn7 -0.00177 -0.00020 -0.00092
Mn8 0.01242 0.00057 -0.01585
Mn9 0.01022 -0.00492 0.00665
Mn10 0.01059 -0.00069 -0.01448
Mn11 0.01209 -0.00486 0.01260
Mn12 0.00137 -0.00041 -0.00069
Mn13 0.00697 -0.00033 -0.01666
Mn14 0.00973 0.00376 0.00993
Mn15 0.00267 0.00002 0.00067
Mn16 0.00155 0.01198 0.00610
Mn17 -0.00151 -0.00044 0.00350
Mn18 0.00376 -0.01297 0.01060
Re1 0.05022 -0.00040 0.01290
Re2 -0.17937 0.01713 -0.00384
Re3 -0.00229 -0.00017 0.00258
Re4 -0.00055 0.00024 -0.00294
Re5 0.00122 -0.00108 -0.00483
Re6 -0.00183 -0.00028 -0.00440
Re7 0.00280 -0.00010 0.00401
Re8 0.00219 -0.00021 0.00164
Re9 0.00039 -0.00022 0.00411
Re10 -0.00163 0.00009 -0.00364
Re11 0.01181 -0.00097 -0.00463
Re12 -0.00574 0.00020 -0.00304
Th1 -0.00413 0.00028 0.00096
Th2 0.00117 -0.00041 -0.00690
Th3 0.00152 0.00023 0.00589
Th4 -0.00039 -0.00025 0.00246
Th5 0.00470 -0.00035 -0.00017
Th6 0.00410 0.00012 -0.00010

Re2 moved by -0.01483 0.00225 0.00000
Mn1 -0.00255 0.00000 0.00020
Mn2 0.00112 0.00013 0.00123
Mn3 -0.00021 -0.00175 -0.00004
Mn4 -0.04104 0.00025 0.01094
Mn5 0.00064 0.00480 -0.00511
Mn6 0.00044 0.00223 -0.00133
Mn7 -0.00239 0.00039 -0.00004
Mn8 -0.01388 0.00730 0.01328
Mn9 -0.01167 0.00526 -0.00852
Mn10 -0.01243 -0.00629 0.01274
Mn11 -0.01065 -0.00289 -0.00874
Mn12 -0.00018 0.00048 0.00229
Mn13 -0.00672 0.00030 0.01626
Mn14 -0.00802 0.00315 -0.00736
Mn15 0.00146 -0.00020 0.00033
Mn16 -0.00236 -0.00451 -0.00812
Mn17 -0.00050 -0.00071 -0.00605
Mn18 -0.00472 0.00649 -0.01116
Re1 -0.04028 -0.00024 -0.01112
Re2 0.17845 -0.01693 0.00682
Re3 0.00219 0.00037 0.00065
Re4 -0.00200 0.00008 -0.00212
Re5 0.00009 0.00048 0.00356
Re6 -0.00510 0.00058 -0.00336
Re7 -0.00025 -0.00025 0.00096
Re8 0.00485 -0.00011 0.00594
Re9 -0.00340 0.00136 -0.00045
Re10 0.00161 -0.00028 0.00042
Re11 -0.00830 -0.00020 -0.00009
Re12 -0.00716 0.00033 0.00024
Th1 -0.00602 0.00046 -0.00064
Th2 -0.00071 -0.00010 -0.00396
Th3 -0.00189 0.00029 0.00492
Th4 -0.00279 -0.00044 0.00166
Th5 0.00539 -0.00039 -0.00009
Th6 -0.00102 0.00055 -0.00413

Re2 moved by -0.00386 0.00000 0.01449
Mn1 -0.00019 -0.00018 -0.00188
Mn2 0.00071 0.00019 0.00025
Mn3 0.00216 0.00086 0.00394
Mn4 -0.02322 0.00058 0.00542
Mn5 0.00739 0.00000 0.01348
Mn6 0.00221 -0.00128 0.00316
Mn7 -0.00208 0.00009 0.00207
Mn8 -0.01170 0.00801 0.01001
Mn9 0.00642 -0.00005 0.00073
Mn10 -0.01196 -0.00762 0.01052
Mn11 0.00436 -0.00847 0.00368
Mn12 -0.00221 0.00003 0.00006
Mn13 -0.01434 0.00000 0.02236
Mn14 0.00465 0.00809 0.00316
Mn15 0.00259 -0.00009 0.00151
Mn16 0.00615 0.00780 0.01556
Mn17 -0.00648 -0.00058 -0.00134
Mn18 0.00611 -0.00737 0.01636
Re1 0.00241 -0.00026 0.00331
Re2 0.04040 0.00032 -0.11891
Re3 0.00137 0.00011 0.00204
Re4 -0.00131 0.00016 -0.00083
Re5 -0.00354 -0.00031 -0.00491
Re6 -0.00588 0.00015 -0.00278
Re7 -0.00043 -0.00018 0.00200
Re8 0.00626 -0.00018 -0.00507
Re9 0.00172 0.00053 0.00168
Re10 -0.00161 -0.00008 0.00059
Re11 -0.00189 -0.00053 0.01343
Re12 -0.00663 0.00026 0.00253
Th1 -0.00582 0.00039 -0.00118
Th2 -0.00120 -0.00025 -0.00600
Th3 -0.00002 0.00026 0.00613
Th4 -0.00107 -0.00032 0.00190
Th5 0.00509 -0.00038 -0.00064
Th6 0.00162 0.00030 -0.00237

Re2 moved by 0.00386 0.00000 -0.01449
Mn1 -0.00101 -0.00017 0.00139
Mn2 0.00042 0.00016 0.00037
Mn3 -0.00124 -0.00835 -0.00204
Mn4 0.02579 0.00057 -0.00301
Mn5 -0.00740 0.00000 -0.01312
Mn6 -0.00122 0.00790 -0.00283
Mn7 -0.00206 0.00009 -0.00313
Mn8 0.01030 -0.00002 -0.01269
Mn9 -0.00726 -0.00001 -0.00214
Mn10 0.01004 0.00037 -0.01216
Mn11 -0.00358 0.00082 -0.00045
Mn12 0.00334 0.00003 0.00159
Mn13 0.01525 0.00000 -0.02392
Mn14 -0.00334 -0.00117 -0.00098
Mn15 0.00138 -0.00009 -0.00041
Mn16 -0.00743 -0.00081 -0.01830
Mn17 0.00421 -0.00056 -0.00108
Mn18 -0.00746 0.00125 -0.01751
Re1 0.01122 -0.00028 -0.00075
Re2 -0.04234 0.00027 0.12172
Re3 -0.00163 0.00007 0.00119
Re4 -0.00118 0.00018 -0.00417
Re5 0.00496 -0.00028 0.00400
Re6 -0.00090 0.00018 -0.00475
Re7 0.00294 -0.00016 0.00298
Re8 0.00067 -0.00015 0.01278
Re9 -0.00460 0.00056 0.00197
Re10 0.00180 -0.00011 -0.00391
Re11 0.00521 -0.00056 -0.01769
Re12 -0.00633 0.00028 -0.00519
Th1 -0.00423 0.00035 0.00155
Th2 0.00157 -0.00027 -0.00490
Th3 -0.00038 0.00026 0.00477
Th4 -0.00210 -0.00035 0.00218
Th5 0.00493 -0.00036 0.00032
Th6 0.00167 0.00037 -0.00168

Re3 moved by 0.01483 -0.00225 0.00000
Mn1 -0.00015 -0.00011 -0.00041
Mn2 -0.00076 0.00013 -0.01223
Mn3 0.02109 -0.01821 0.02083
Mn4 0.05465 -0.00045 -0.01548
Mn5 0.00002 0.00012 0.00012
Mn6 0.01702 0.01278 0.01491
Mn7 -0.00458 0.00012 -0.00158
Mn8 0.00002 0.00382 -0.00156
Mn9 -0.00082 -0.00003 -0.00001
Mn10 -0.00030 -0.00343 -0.00108
Mn11 0.00221 -0.00504 -0.00089
Mn12 0.00252 0.00038 0.00344
Mn13 0.00089 0.00014 0.00208
Mn14 0.00127 0.00338 -0.00084
Mn15 0.00082 -0.00002 -0.00063
Mn16 -0.00069 0.00405 -0.00128
Mn17 -0.00120 -0.00075 -0.00199
Mn18 -0.00045 -0.00350 -0.00043
Re1 0.00493 -0.00031 0.00242
Re2 -0.00292 0.00003 0.00175
Re3 -0.19482 0.01970 -0.00859
Re4 0.05681 -0.00206 0.01327
Re5 -0.00102 -0.00012 -0.00291
Re6 0.00787 -0.00193 -0.01538
Re7 -0.00005 -0.00029 0.00364
Re8 0.00383 0.00001 0.00284
Re9 0.00042 0.00086 0.00310
Re10 0.00105 -0.00019 -0.00090
Re11 0.00914 -0.00085 0.00046
Re12 -0.00289 0.00021 0.00056
Th1 0.00556 0.00125 -0.00177
Th2 0.00868 -0.00283 0.01985
Th3 0.00358 0.00056 0.01305
Th4 0.00129 -0.00759 -0.02562
Th5 0.00335 -0.00009 -0.00601
Th6 0.00363 0.00025 -0.00274

Re3 moved by -0.01483 0.00225 0.00000
Mn1 -0.00102 -0.00024 -0.00020
Mn2 0.00227 0.00015 0.01321
Mn3 -0.02148 0.01150 -0.02003
Mn4 -0.05455 0.00156 0.01899
Mn5 -0.00003 -0.00010 -0.00009
Mn6 -0.01702 -0.00678 -0.01544
Mn7 0.00049 0.00006 0.00051
Mn8 -0.00075 0.00367 -0.00175
Mn9 -0.00021 -0.00003 -0.00169
Mn10 -0.00095 -0.00333 -0.00118
Mn11 -0.00138 -0.00239 0.00407
Mn12 -0.00151 -0.00036 -0.00176
Mn13 -0.00089 -0.00014 -0.00211
Mn14 0.00010 0.00332 0.00297
Mn15 0.00316 -0.00016 0.00166
Mn16 -0.00022 0.00352 -0.00056
Mn17 -0.00101 -0.00040 -0.00059
Mn18 -0.00050 -0.00319 0.00019
Re1 0.00798 -0.00024 0.00028
Re2 0.00155 0.00057 -0.00012
Re3 0.19310 -0.01933 0.01135
Re4 -0.05249 0.00240 -0.01685
Re5 0.00221 -0.00047 0.00145
Re6 -0.01669 0.00231 0.00817
Re7 0.00261 -0.00005 0.00140
Re8 0.00310 -0.00033 0.00483
Re9 -0.00327 0.00021 0.00067
Re10 -0.00096 0.00000 -0.00228
Re11 -0.00608 -0.00023 -0.00427
Re12 -0.00958 0.00032 -0.00310
Th1 -0.01556 -0.00048 0.00202
Th2 -0.00880 0.00218 -0.03051
Th3 -0.00385 -0.00003 -0.00232
Th4 -0.00428 0.00673 0.02907
Th5 0.00674 -0.00064 0.00547
Th6 -0.00024 0.00044 -0.00145

Re3 moved by -0.00386 0.00000 0.01449
Mn1 -0.00165 -0.00017 -0.00152
Mn2 -0.01485 0.00017 0.04069
Mn3 0.01542 -0.01014 0.01546
Mn4 -0.02310 0.00057 0.00539
Mn5 -0.00076 0.00000 -0.00046
Mn6 0.01543 0.00969 0.01466
Mn7 -0.00085 0.00009 -0.00096
Mn8 -0.00070 0.00448 -0.00242
Mn9 -0.00134 -0.00002 -0.00125
Mn10 -0.00093 -0.00411 -0.00191
Mn11 -0.00121 -0.00363 0.00470
Mn12 0.00162 0.00004 -0.00114
Mn13 0.00028 -0.00001 -0.00062
Mn14 -0.00097 0.00327 0.00417
Mn15 0.00325 -0.00009 -0.00043
Mn16 -0.00083 0.00371 -0.00099
Mn17 -0.00141 -0.00056 -0.00206
Mn18 -0.00088 -0.00329 -0.00021
Re1 0.00782 -0.00026 0.00142
Re2 0.00093 0.00028 0.00128
Re3 0.04167 0.00012 -0.11214
Re4 -0.01501 0.00019 -0.01076
Re5 -0.00093 -0.00029 0.00150
Re6 -0.01658 0.00018 0.01613
Re7 0.00053 -0.00017 0.00568
Re8 0.00322 -0.00016 0.00457
Re9 -0.00154 0.00053 0.00299
Re10 0.00042 -0.00013 -0.00166
Re11 0.00102 -0.00053 -0.00213
Re12 -0.00422 0.00026 -0.00974
Th1 -0.00598 0.00036 0.00283
Th2 0.01032 -0.00026 0.00419
Th3 -0.00054 0.00026 0.00525
Th4 -0.02028 -0.00036 0.02811
Th5 0.01020 -0.00037 -0.00579
Th6 0.00243 0.00035 -0.00282

Re3 moved by 0.00386 0.00000 -0.01449
Mn1 0.00050 -0.00019 0.00095
Mn2 0.01558 0.00019 -0.03817
Mn3 -0.01478 0.00258 -0.01364
Mn4 0.02491 0.00057 -0.00277
Mn5 0.00074 0.00001 0.00039
Mn6 -0.01472 -0.00301 -0.01443
Mn7 -0.00325 0.00009 -0.00011
Mn8 -0.00005 0.00294 -0.00082
Mn9 0.00026 -0.00003 -0.00049
Mn10 -0.00033 -0.00256 -0.00029
Mn11 0.00202 -0.00403 -0.00151
Mn12 -0.00046 0.00002 0.00283
Mn13 -0.00031 0.00001 0.00065
Mn14 0.00229 0.00365 -0.00201
Mn15 0.00075 -0.00009 0.00156
Mn16 -0.00005 0.00390 -0.00086
Mn17 -0.00088 -0.00059 -0.00051
Mn18 -0.00007 -0.00345 -0.00005
Re1 0.00513 -0.00029 0.00122
Re2 -0.00213 0.00031 0.00041
Re3 -0.03987 0.00007 0.11307
Re4 0.01237 0.00015 0.00629
Re5 0.00220 -0.00030 -0.00309
Re6 0.00871 0.00015 -0.02332
Re7 0.00206 -0.00016 -0.00062
Re8 0.00369 -0.00016 0.00319
Re9 -0.00100 0.00056 0.00102
Re10 -0.00039 -0.00006 -0.00158
Re11 0.00172 -0.00057 -0.00188
Re12 -0.00894 0.00028 0.00682
Th1 -0.00409 0.00038 -0.00259
Th2 -0.00960 -0.00026 -0.01472
Th3 0.00011 0.00026 0.00534
Th4 0.01741 -0.00032 -0.02440
Th5 -0.00028 -0.00037 0.00542
Th6 0.00077 0.00032 -0.00128

Re4 moved by 0.01483 -0.00225 0.00000
Mn1 0.00061 -0.00012 0.00223
Mn2 0.00060 0.00028 0.00121
Mn3 0.00789 -0.00915 0.00275
Mn4 0.00547 0.00089 0.00302
Mn5 -0.00018 -0.00003 0.00045
Mn6 0.00847 0.00899 0.00241
Mn7 -0.00363 0.00001 -0.00070
Mn8 0.00003 0.00295 -0.00166
Mn9 0.00013 0.00001 -0.00172
Mn10 -0.00040 -0.00267 -0.00121
Mn11 0.00125 -0.00379 0.00134
Mn12 -0.00113 0.00007 0.00092
Mn13 -0.00028 -0.00001 0.00034
Mn14 0.00170 0.00361 0.00059
Mn15 0.00339 -0.00008 -0.00034
Mn16 -0.00043 0.00349 -0.00145
Mn17 -0.00119 -0.00056 -0.00027
Mn18 -0.00046 -0.00300 -0.00062
Re1 0.00975 -0.00032 0.00049
Re2 0.00008 0.00037 0.00091
Re3 0.05098 -0.00220 0.00157
Re4 -0.11582 0.00991 -0.00742
Re5 0.00222 -0.00023 -0.00211
Re6 0.00511 0.00028 -0.00373
Re7 0.00569 0.00015 -0.00771
Re8 0.00538 -0.00031 0.00345
Re9 -0.00059 0.00062 0.00158
Re10 -0.00133 -0.00019 -0.00276
Re11 0.00154 -0.00068 -0.00272
Re12 -0.00690 0.00022 0.00135
Th1 0.01298 -0.00341 -0.00657
Th2 0.01053 -0.00214 -0.02208
Th3 -0.00087 -0.00057 0.01096
Th4 -0.00011 -0.00114 0.01598
Th5 0.00342 -0.00180 0.01199
Th6 -0.00391 0.00053 -0.00047

Re4 moved by -0.01483 0.00225 0.00000
Mn1 -0.00177 -0.00023 -0.00281
Mn2 0.00076 0.00005 -0.00052
Mn3 -0.00700 0.00164 -0.00102
Mn4 -0.00331 0.00025 -0.00058
Mn5 0.00017 0.00003 -0.00039
Mn6 -0.00749 -0.00233 -0.00223
Mn7 -0.00065 0.00017 -0.00050
Mn8 -0.00079 0.00454 -0.00162
Mn9 -0.00121 -0.00007 0.00000
Mn10 -0.00088 -0.00409 -0.00103
Mn11 -0.00047 -0.00373 0.00192
Mn12 0.00219 0.00000 0.00083
Mn13 0.00030 0.00000 -0.00029
Mn14 -0.00041 0.00316 0.00162
Mn15 0.00057 -0.00011 0.00149
Mn16 -0.00046 0.00407 -0.00037
Mn17 -0.00097 -0.00058 -0.00230
Mn18 -0.00049 -0.00368 0.00039
Re1 0.00306 -0.00023 0.00219
Re2 -0.00138 0.00022 0.00066
Re3 -0.05830 0.00234 0.00046
Re4 0.12106 -0.00958 0.00343
Re5 -0.00082 -0.00037 0.00052
Re6 -0.01265 -0.00002 -0.00380
Re7 -0.00308 -0.00048 0.01276
Re8 0.00153 -0.00002 0.00418
Re9 -0.00216 0.00048 0.00215
Re10 0.00133 -0.00001 -0.00047
Re11 0.00142 -0.00041 -0.00097
Re12 -0.00609 0.00029 -0.00407
Th1 -0.02235 0.00399 0.00700
Th2 -0.01059 0.00177 0.01159
Th3 0.00037 0.00111 -0.00006
Th4 -0.00310 0.00065 -0.01212
Th5 0.00657 0.00104 -0.01247
Th6 0.00707 0.00014 -0.00358

Re4 moved by -0.00386 0.00000 0.01449
Mn1 0.00104 -0.00017 -0.00197
Mn2 0.00221 0.00018 0.00348
Mn3 -0.00206 -0.00018 0.00017
Mn4 -0.00001 0.00059 0.00141
Mn5 -0.00009 0.00000 0.00004
Mn6 -0.00202 -0.00023 -0.00064
Mn7 -0.00121 0.00009 -0.00106
Mn8 0.00005 0.00355 -0.00118
Mn9 0.00054 -0.00003 -0.00052
Mn10 -0.00021 -0.00317 -0.00065
Mn11 0.00054 -0.00388 0.00104
Mn12 0.00138 0.00002 0.00211
Mn13 0.00063 -0.00001 0.00021
Mn14 0.00082 0.00349 0.00054
Mn15 0.00226 -0.00010 0.00363
Mn16 -0.00087 0.00406 -0.00072
Mn17 -0.00029 -0.00059 -0.00146
Mn18 -0.00089 -0.00361 0.00009
Re1 0.00453 -0.00028 -0.00095
Re2 -0.00122 0.00029 0.00231
Re3 0.00047 0.00009 -0.00352
Re4 0.02399 0.00016 -0.06063
Re5 0.00178 -0.00029 -0.00049
Re6 -0.00451 0.00016 -0.00893
Re7 -0.00973 -0.00015 0.00227
Re8 0.00378 -0.00014 0.00493
Re9 -0.00303 0.00054 0.00209
Re10 0.00140 -0.00009 0.00215
Re11 -0.00071 -0.00056 -0.00280
Re12 -0.00045 0.00027 0.00093
Th1 -0.00940 0.00036 0.01146
Th2 -0.01407 -0.00026 0.01358
Th3 0.00804 0.00026 0.01229
Th4 -0.00584 -0.00034 0.00697
Th5 -0.00286 -0.00035 0.01564
Th6 0.00601 0.00033 -0.00181

Re4 moved by 0.00386 0.00000 -0.01449
Mn1 -0.00219 -0.00018 0.00134
Mn2 -0.00082 0.00017 -0.00282
Mn3 0.00300 -0.00740 0.00167
Mn4 0.00222 0.00056 0.00128
Mn5 0.00004 0.00000 -0.00008
Mn6 0.00302 0.00693 0.00090
Mn7 -0.00285 0.00008 -0.00006
Mn8 -0.00082 0.00395 -0.00208
Mn9 -0.00156 -0.00003 -0.00121
Mn10 -0.00108 -0.00358 -0.00156
Mn11 0.00020 -0.00363 0.00220
Mn12 -0.00035 0.00004 -0.00038
Mn13 -0.00063 0.00001 -0.00022
Mn14 0.00044 0.00327 0.00166
Mn15 0.00180 -0.00008 -0.00247
Mn16 -0.00005 0.00353 -0.00111
Mn17 -0.00185 -0.00056 -0.00114
Mn18 -0.00010 -0.00309 -0.00033
Re1 0.00850 -0.00026 0.00365
Re2 -0.00004 0.00030 -0.00075
Re3 -0.00050 0.00010 0.00603
Re4 -0.02710 0.00018 0.05778
Re5 -0.00040 -0.00030 -0.00099
Re6 -0.00237 0.00017 0.00129
Re7 0.01256 -0.00019 0.00270
Re8 0.00297 -0.00019 0.00278
Re9 0.00031 0.00056 0.00170
Re10 -0.00149 -0.00009 -0.00534
Re11 0.00351 -0.00054 -0.00089
Re12 -0.01269 0.00027 -0.00365
Th1 -0.00018 0.00038 -0.01143
Th2 0.01409 -0.00026 -0.02392
Th3 -0.00834 0.00027 -0.00167
Th4 0.00256 -0.00034 -0.00318
Th5 0.01310 -0.00039 -0.01765
Th6 -0.00291 0.00035 -0.00207

Re6 moved by 0.01483 -0.00225 0.00000
Mn1 0.00096 -0.00027 -0.00031
Mn2 0.00414 -0.00201 0.00884
Mn3 0.00240 -0.00100 0.00460
Mn4 0.01687 -0.00871 0.00906
Mn5 -0.00125 0.00001 -0.00293
Mn6 0.00393 -0.00135 0.00830
Mn7 -0.00064 0.00013 -0.00043
Mn8 0.00040 0.00279 -0.00117
Mn9 0.00235 -0.00006 -0.00129
Mn10 0.00008 -0.00236 -0.00064
Mn11 0.01344 -0.01284 -0.01055
Mn12 -0.00190 0.00025 -0.00068
Mn13 -0.00015 -0.00064 -0.00094
Mn14 0.01327 0.01274 -0.01001
Mn15 0.00187 -0.00068 0.00939
Mn16 0.00309 0.00149 0.00092
Mn17 -0.00078 -0.00046 -0.00066
Mn18 0.00292 -0.00112 0.00166
Re1 0.00834 -0.00023 0.00201
Re2 0.00092 -0.00014 -0.00125
Re3 0.01307 -0.00205 -0.00836
Re4 0.00781 0.00027 -0.00138
Re5 -0.00062 -0.00038 0.00173
Re6 -0.15717 0.01740 -0.01684
Re7 0.00323 -0.00029 0.00336
Re8 0.00334 -0.00027 0.00318
Re9 -0.00139 0.00036 0.00210
Re10 0.00035 0.00005 -0.00171
Re11 0.02489 -0.00023 0.00855
Re12 0.00017 0.00010 -0.00118
Th1 -0.00717 0.00045 0.00135
Th2 0.02565 -0.00067 0.00112
Th3 -0.00363 0.00029 0.00425
Th4 0.01426 -0.00037 -0.00946
Th5 0.00636 -0.00048 0.00222
Th6 0.00058 0.00031 -0.00284

Re6 moved by -0.01483 0.00225 0.00000
Mn1 -0.00203 -0.00008 -0.00026
Mn2 -0.00284 0.00229 -0.00799
Mn3 -0.00150 -0.00673 -0.00297
Mn4 -0.01466 0.01039 -0.00656
Mn5 0.00118 0.00000 0.00299
Mn6 -0.00291 0.00831 -0.00840
Mn7 -0.00339 0.00005 -0.00063
Mn8 -0.00117 0.00467 -0.00213
Mn9 -0.00346 0.00000 -0.00044
Mn10 -0.00137 -0.00436 -0.00162
Mn11 -0.01326 0.00597 0.01456
Mn12 0.00289 -0.00022 0.00238
Mn13 0.00006 0.00066 0.00090
Mn14 -0.01232 -0.00653 0.01270
Mn15 0.00207 0.00049 -0.00830
Mn16 -0.00407 0.00617 -0.00281
Mn17 -0.00139 -0.00068 -0.00192
Mn18 -0.00396 -0.00566 -0.00195
Re1 0.00468 -0.00031 0.00071
Re2 -0.00234 0.00074 0.00297
Re3 -0.01149 0.00214 0.01101
Re4 -0.00995 0.00005 -0.00392
Re5 0.00204 -0.00023 -0.00327
Re6 0.15065 -0.01749 0.00963
Re7 -0.00062 -0.00004 0.00152
Re8 0.00355 -0.00006 0.00446
Re9 -0.00148 0.00072 0.00174
Re10 -0.00037 -0.00024 -0.00143
Re11 -0.02421 -0.00093 -0.01299
Re12 -0.01316 0.00046 -0.00145
Th1 -0.00303 0.00028 -0.00095
Th2 -0.02461 0.00015 -0.01154
Th3 0.00313 0.00025 0.00664
Th4 -0.01704 -0.00027 0.01329
Th5 0.00379 -0.00028 -0.00263
Th6 0.00257 0.00037 -0.00134

Re6 moved by -0.00386 0.00000 0.01449
Mn1 -0.00098 -0.00019 -0.00015
Mn2 -0.00037 0.00019 0.00582
Mn3 0.01105 0.00491 0.02752
Mn4 0.00410 0.00059 0.00214
Mn5 0.00032 0.00001 0.00310
Mn6 0.01111 -0.00533 0.02671
Mn7 -0.00176 0.00009 -0.00053
Mn8 -0.00091 0.00365 -0.00221
Mn9 -0.00050 -0.00005 -0.00211
Mn10 -0.00119 -0.00328 -0.00171
Mn11 -0.01184 0.00198 0.01913
Mn12 0.00589 0.00004 0.00015
Mn13 -0.00362 0.00001 0.00374
Mn14 -0.01157 -0.00237 0.01860
Mn15 0.00094 -0.00009 0.02899
Mn16 -0.00067 0.00458 -0.00170
Mn17 -0.00034 -0.00058 -0.00108
Mn18 -0.00071 -0.00413 -0.00089
Re1 0.00537 -0.00024 0.00073
Re2 -0.00171 0.00030 0.00226
Re3 -0.01416 0.00008 0.02060
Re4 -0.00368 0.00016 -0.00788
Re5 -0.00114 -0.00034 -0.01099
Re6 0.02396 0.00015 -0.16804
Re7 0.00038 -0.00017 0.00314
Re8 0.00287 -0.00017 0.00268
Re9 -0.00246 0.00055 0.00406
Re10 -0.00102 -0.00009 -0.00105
Re11 0.01526 -0.00055 0.00788
Re12 -0.00720 0.00028 -0.00063
Th1 -0.00602 0.00037 0.00033
Th2 -0.00013 -0.00027 0.00013
Th3 -0.00010 0.00027 0.00594
Th4 -0.01445 -0.00032 0.01769
Th5 0.00287 -0.00036 0.00034
Th6 0.00239 0.00034 -0.00270

Re6 moved by 0.00386 0.00000 -0.01449
Mn1 -0.00019 -0.00017 -0.00047
Mn2 0.00164 0.00016 -0.00482
Mn3 -0.01068 -0.01350 -0.02638
Mn4 -0.00153 0.00056 0.00019
Mn5 -0.00030 -0.00001 -0.00320
Mn6 -0.01067 0.01305 -0.02716
Mn7 -0.00230 0.00009 -0.00055
Mn8 0.00018 0.00378 -0.00107
Mn9 -0.00052 -0.00001 0.00046
Mn10 -0.00005 -0.00341 -0.00052
Mn11 0.01191 -0.00873 -0.01493
Mn12 -0.00507 0.00001 0.00154
Mn13 0.00370 -0.00001 -0.00397
Mn14 0.01215 0.00838 -0.01544
Mn15 0.00339 -0.00009 -0.02595
Mn16 -0.00015 0.00297 -0.00009
Mn17 -0.00182 -0.00057 -0.00153
Mn18 -0.00018 -0.00253 0.00069
Re1 0.00761 -0.00030 0.00211
Re2 0.00015 0.00029 -0.00056
Re3 0.01526 0.00011 -0.01777
Re4 0.00088 0.00018 0.00299
Re5 0.00238 -0.00026 0.00930
Re6 -0.03026 0.00018 0.15871
Re7 0.00210 -0.00017 0.00166
Re8 0.00408 -0.00015 0.00493
Re9 -0.00021 0.00054 -0.00005
Re10 0.00111 -0.00010 -0.00200
Re11 -0.01301 -0.00055 -0.01205
Re12 -0.00578 0.00026 -0.00187
Th1 -0.00397 0.00037 -0.00004
Th2 0.00078 -0.00025 -0.01059
Th3 -0.00024 0.00026 0.00500
Th4 0.01169 -0.00036 -0.01428
Th5 0.00721 -0.00038 -0.00086
Th6 0.00074 0.00034 -0.00144

Re9 moved by 0.01483 -0.00225 0.00000
Mn1 -0.00013 -0.00078 -0.00096
Mn2 -0.00076 0.00024 -0.00018
Mn3 0.01205 -0.00465 0.01112
Mn4 -0.00059 0.00030 -0.00208
Mn5 0.00884 -0.00018 -0.01421
Mn6 0.00952 0.00309 0.00796
Mn7 -0.00089 0.00005 -0.00156
Mn8 0.00113 0.01472 0.00247
Mn9 0.00169 -0.00001 0.00298
Mn10 0.00336 -0.01589 0.00671
Mn11 0.00168 -0.00520 0.00102
Mn12 0.03032 0.00008 -0.00661
Mn13 -0.00035 -0.00417 0.00608
Mn14 0.00141 0.00378 0.00148
Mn15 0.00191 -0.00017 0.00072
Mn16 0.00775 0.00547 -0.01421
Mn17 0.01268 -0.00550 0.01273
Mn18 0.00720 -0.00572 -0.01283
Re1 0.00556 0.00010 0.00110
Re2 0.00111 -0.00048 0.00449
Re3 0.00186 0.00043 0.00178
Re4 -0.00048 0.00024 -0.00398
Re5 0.01120 -0.00077 -0.00222
Re6 -0.00334 -0.00003 -0.00505
Re7 0.00129 -0.00032 0.00034
Re8 0.02677 0.00018 0.02454
Re9 -0.14385 0.01726 -0.01175
Re10 0.00765 -0.00040 0.00004
Re11 0.00153 -0.00188 -0.00752
Re12 -0.00521 0.00026 -0.00190
Th1 -0.00497 0.00040 -0.00068
Th2 0.00094 -0.00032 -0.00491
Th3 0.00235 0.00027 0.00801
Th4 -0.00397 -0.00026 0.00205
Th5 0.00344 -0.00034 0.00040
Th6 0.00130 0.00021 -0.00536

Re9 moved by -0.01483 0.00225 0.00000
Mn1 -0.00108 0.00043 0.00025
Mn2 0.00197 0.00010 0.00074
Mn3 -0.01051 -0.00318 -0.00880
Mn4 0.00282 0.00085 0.00464
Mn5 -0.00868 0.00019 0.01388
Mn6 -0.00817 0.00375 -0.00744
Mn7 -0.00334 0.00013 0.00039
Mn8 -0.00171 -0.00746 -0.00588
Mn9 -0.00264 -0.00004 -0.00456
Mn10 -0.00449 0.00946 -0.00920
Mn11 -0.00098 -0.00226 0.00226
Mn12 -0.02764 0.00004 0.00803
Mn13 0.00027 0.00414 -0.00615
Mn14 -0.00017 0.00292 0.00080
Mn15 0.00216 -0.00001 0.00039
Mn16 -0.00927 0.00255 0.01276
Mn17 -0.01529 0.00474 -0.01547
Mn18 -0.00866 -0.00131 0.01282
Re1 0.00752 -0.00067 0.00182
Re2 -0.00268 0.00111 -0.00301
Re3 -0.00184 -0.00021 0.00134
Re4 -0.00205 0.00010 -0.00098
Re5 -0.00892 0.00004 -0.00029
Re6 -0.00342 0.00037 -0.00277
Re7 0.00117 -0.00002 0.00464
Re8 -0.02236 -0.00054 -0.01749
Re9 0.14172 -0.01651 0.01723
Re10 -0.00758 0.00023 -0.00332
Re11 0.00104 0.00076 0.00361
Re12 -0.00785 0.00028 -0.00086
Th1 -0.00503 0.00035 0.00106
Th2 -0.00058 -0.00021 -0.00591
Th3 -0.00271 0.00024 0.00280
Th4 0.00066 -0.00043 0.00204
Th5 0.00657 -0.00039 -0.00075
Th6 0.00175 0.00048 0.00135

Re9 moved by -0.00386 0.00000 0.01449
Mn1 -0.00088 -0.00018 -0.00081
Mn2 0.00124 0.00018 0.00032
Mn3 0.00470 -0.01018 0.00274
Mn4 -0.00138 0.00057 0.00016
Mn5 -0.01430 0.00000 0.01983
Mn6 0.00473 0.00975 0.00194
Mn7 -0.00638 0.00010 0.00074
Mn8 0.00837 0.00517 0.01210
Mn9 -0.00829 -0.00003 -0.00312
Mn10 0.00812 -0.00481 0.01268
Mn11 0.00206 -0.00015 0.00578
Mn12 -0.01885 0.00003 0.00460
Mn13 0.00763 -0.00002 0.01626
Mn14 0.00232 -0.00021 0.00525
Mn15 0.00301 -0.00010 0.00122
Mn16 -0.00914 0.00313 0.00923
Mn17 0.00421 -0.00058 -0.00299
Mn18 -0.00917 -0.00269 0.01003
Re1 0.00877 -0.00024 0.00471
Re2 0.00099 0.00031 0.00017
Re3 0.00065 0.00010 0.00281
Re4 -0.00175 0.00016 -0.00198
Re5 -0.00373 -0.00031 0.01411
Re6 -0.00325 0.00015 -0.00136
Re7 0.00046 -0.00015 0.00188
Re8 0.00760 -0.00016 0.01121
Re9 0.02125 0.00057 -0.12701
Re10 0.00038 -0.00011 -0.00154
Re11 -0.00393 -0.00054 0.00038
Re12 -0.00673 0.00023 0.00167
Th1 -0.00496 0.00037 -0.00009
Th2 0.00066 -0.00025 -0.00621
Th3 -0.00016 0.00025 0.00550
Th4 -0.00204 -0.00035 0.00151
Th5 0.00505 -0.00037 0.00040
Th6 0.00275 0.00035 -0.00210

Re9 moved by 0.00386 0.00000 -0.01449
Mn1 -0.00013 -0.00017 0.00015
Mn2 -0.00011 0.00017 0.00023
Mn3 -0.00374 0.00240 -0.00104
Mn4 0.00363 0.00057 0.00244
Mn5 0.01515 0.00000 -0.02122
Mn6 -0.00370 -0.00285 -0.00182
Mn7 0.00230 0.00008 -0.00171
Mn8 -0.00946 0.00206 -0.01621
Mn9 0.00703 -0.00002 0.00151
Mn10 -0.00973 -0.00167 -0.01575
Mn11 -0.00136 -0.00721 -0.00247
Mn12 0.02030 0.00003 -0.00297
Mn13 -0.00767 0.00002 -0.01574
Mn14 -0.00110 0.00683 -0.00297
Mn15 0.00105 -0.00008 -0.00014
Mn16 0.00771 0.00488 -0.01071
Mn17 -0.00625 -0.00057 0.00069
Mn18 0.00767 -0.00444 -0.00992
Re1 0.00413 -0.00030 -0.00219
Re2 -0.00248 0.00029 0.00123
Re3 -0.00077 0.00008 0.00032
Re4 -0.00078 0.00018 -0.00300
Re5 0.00594 -0.00028 -0.01631
Re6 -0.00358 0.00018 -0.00617
Re7 0.00219 -0.00018 0.00312
Re8 -0.00066 -0.00017 -0.00339
Re9 -0.02474 0.00053 0.13223
Re10 -0.00027 -0.00008 -0.00165
Re11 0.00707 -0.00056 -0.00338
Re12 -0.00627 0.00031 -0.00434
Th1 -0.00515 0.00037 0.00041
Th2 -0.00035 -0.00027 -0.00464
Th3 -0.00020 0.00027 0.00531
Th4 -0.00112 -0.00032 0.00262
Th5 0.00503 -0.00037 -0.00073
Th6 0.00038 0.00033 -0.00181

Th1 moved by 0.01483 -0.00225 0.00000
Mn1 0.00336 -0.00038 0.00608
Mn2 0.00154 0.00026 -0.00001
Mn3 -0.00042 -0.00316 0.00198
Mn4 -0.00036 0.00044 0.00142
Mn5 -0.00020 -0.00013 0.00008
Mn6 -0.00057 0.00251 0.00081
Mn7 0.00275 -0.00075 0.00384
Mn8 0.00011 0.00383 -0.00046
Mn9 0.00000 0.00009 -0.00117
Mn10 -0.00027 -0.00341 0.00014
Mn11 0.00001 -0.00382 0.00083
Mn12 -0.00131 0.00005 0.00027
Mn13 0.00040 0.00004 -0.00067
Mn14 0.00045 0.00341 0.00040
Mn15 0.00069 0.00007 0.00137
Mn16 0.00155 0.00343 -0.00134
Mn17 -0.00017 -0.00052 -0.00155
Mn18 0.00113 -0.00301 -0.00045
Re1 0.01376 -0.00115 0.00771
Re2 0.00024 0.00021 0.00024
Re3 0.01059 0.00096 0.00333
Re4 0.01584 -0.00342 -0.00245
Re5 0.00034 -0.00029 -0.00079
Re6 -0.00558 0.00023 -0.00542
Re7 -0.00024 -0.00156 -0.00612
Re8 0.00472 -0.00028 0.00197
Re9 -0.00135 0.00056 0.00194
Re10 -0.00169 0.00017 0.00333
Re11 -0.00013 -0.00053 -0.00227
Re12 -0.00480 0.00055 -0.00012
Th1 -0.10122 0.01245 0.00405
Th2 0.01859 0.00052 -0.02127
Th3 -0.00168 -0.00056 -0.00038
Th4 0.02192 -0.00037 0.01431
Th5 0.00396 -0.00148 0.00949
Th6 0.01802 -0.00496 -0.01911

Th1 moved by -0.01483 0.00225 0.00000
Mn1 -0.00456 0.00003 -0.00672
Mn2 -0.00042 0.00010 0.00066
Mn3 0.00132 -0.00442 -0.00014
Mn4 0.00246 0.00071 0.00115
Mn5 0.00024 0.00012 -0.00003
Mn6 0.00155 0.00421 -0.00054
Mn7 -0.00661 0.00087 -0.00482
Mn8 -0.00085 0.00372 -0.00276
Mn9 -0.00096 -0.00013 -0.00051
Mn10 -0.00099 -0.00339 -0.00233
Mn11 0.00075 -0.00364 0.00242
Mn12 0.00243 0.00001 0.00148
Mn13 -0.00037 -0.00004 0.00069
Mn14 0.00082 0.00332 0.00182
Mn15 0.00336 -0.00026 -0.00029
Mn16 -0.00244 0.00410 -0.00052
Mn17 -0.00199 -0.00063 -0.00105
Mn18 -0.00210 -0.00364 0.00018
Re1 0.00007 0.00057 -0.00503
Re2 -0.00165 0.00037 0.00137
Re3 -0.01054 -0.00080 -0.00036
Re4 -0.01950 0.00403 -0.00244
Re5 0.00104 -0.00030 -0.00077
Re6 -0.00143 0.00009 -0.00222
Re7 0.00292 0.00123 0.01107
Re8 0.00215 -0.00007 0.00574
Re9 -0.00140 0.00054 0.00173
Re10 0.00169 -0.00038 -0.00651
Re11 0.00301 -0.00056 -0.00146
Re12 -0.00815 -0.00001 -0.00251
Th1 0.09137 -0.01172 -0.00391
Th2 -0.01849 -0.00109 0.01071
Th3 0.00118 0.00112 0.01144
Th4 -0.02536 -0.00034 -0.01022
Th5 0.00616 0.00077 -0.01019
Th6 -0.01472 0.00551 0.01487

Th1 moved by -0.00386 0.00000 0.01449
Mn1 0.00552 -0.00018 0.01194
Mn2 -0.00100 0.00017 -0.00116
Mn3 0.00069 -0.00438 0.00019
Mn4 0.00104 0.00057 0.00067
Mn5 0.00027 0.00000 0.00000
Mn6 0.00072 0.00393 -0.00058
Mn7 -0.00023 0.00009 0.00153
Mn8 -0.00131 0.00439 -0.00160
Mn9 -0.00134 -0.00003 -0.00097
Mn10 -0.00157 -0.00403 -0.00109
Mn11 0.00054 -0.00372 0.00189
Mn12 0.00141 0.00003 0.00083
Mn13 -0.00042 0.00001 -0.00010
Mn14 0.00079 0.00335 0.00135
Mn15 0.00249 -0.00009 0.00169
Mn16 -0.00056 0.00360 -0.00050
Mn17 -0.00026 -0.00057 0.00001
Mn18 -0.00058 -0.00317 0.00027
Re1 0.00555 -0.00027 0.00356
Re2 -0.00014 0.00031 -0.00023
Re3 -0.00458 0.00010 0.00324
Re4 -0.01268 0.00016 0.00718
Re5 0.00072 -0.00030 -0.00126
Re6 -0.00176 0.00017 -0.00294
Re7 0.01362 -0.00017 0.02382
Re8 0.00553 -0.00016 0.00560
Re9 -0.00225 0.00055 0.00136
Re10 -0.00499 -0.00010 -0.00996
Re11 0.00235 -0.00055 -0.00104
Re12 -0.00468 0.00027 0.00023
Th1 0.02400 0.00037 -0.08224
Th2 -0.01556 -0.00025 0.00708
Th3 -0.00415 0.00026 0.01589
Th4 0.00031 -0.00033 -0.00096
Th5 0.01477 -0.00038 0.01141
Th6 -0.02227 0.00034 0.00492

Th1 moved by 0.00386 0.00000 -0.01449
Mn1 -0.00640 -0.00018 -0.01237
Mn2 0.00216 0.00018 0.00180
Mn3 0.00019 -0.00317 0.00166
Mn4 0.00112 0.00058 0.00192
Mn5 -0.00024 0.00000 -0.00001
Mn6 0.00023 0.00275 0.00084
Mn7 -0.00372 0.00009 -0.00256
Mn8 0.00051 0.00313 -0.00167
Mn9 0.00027 -0.00003 -0.00071
Mn10 0.00025 -0.00275 -0.00114
Mn11 0.00020 -0.00375 0.00137
Mn12 -0.00033 0.00003 0.00087
Mn13 0.00042 -0.00001 0.00010
Mn14 0.00047 0.00337 0.00086
Mn15 0.00159 -0.00009 -0.00063
Mn16 -0.00038 0.00393 -0.00133
Mn17 -0.00187 -0.00058 -0.00261
Mn18 -0.00043 -0.00348 -0.00052
Re1 0.00744 -0.00027 -0.00091
Re2 -0.00121 0.00029 0.00179
Re3 0.00463 0.00009 -0.00025
Re4 0.00979 0.00018 -0.01216
Re5 0.00061 -0.00030 -0.00028
Re6 -0.00509 0.00016 -0.00475
Re7 -0.01112 -0.00017 -0.02033
Re8 0.00146 -0.00017 0.00217
Re9 -0.00053 0.00055 0.00236
Re10 0.00535 -0.00008 0.00683
Re11 0.00041 -0.00054 -0.00268
Re12 -0.00828 0.00027 -0.00290
Th1 -0.03391 0.00037 0.08356
Th2 0.01555 -0.00028 -0.01793
Th3 0.00354 0.00027 -0.00471
Th4 -0.00338 -0.00035 0.00517
Th5 -0.00505 -0.00036 -0.01197
Th6 0.02575 0.00034 -0.00888

Th2 moved by 0.01483 -0.00225 0.00000
Mn1 -0.00393 -0.00018 -0.00087
Mn2 0.02051 -0.00272 -0.00578
Mn3 -0.00007 -0.00054 0.00366
Mn4 0.00167 0.00056 -0.00026
Mn5 0.00016 -0.00005 -0.00067
Mn6 -0.00022 0.00033 0.00287
Mn7 -0.00132 0.00020 -0.00200
Mn8 -0.00056 0.00449 -0.00156
Mn9 -0.00098 0.00006 -0.00009
Mn10 -0.00073 -0.00411 -0.00114
Mn11 -0.00097 -0.00429 0.00120
Mn12 0.00261 -0.00005 -0.00010
Mn13 -0.00014 0.00006 0.00058
Mn14 -0.00076 0.00394 0.00086
Mn15 0.02130 -0.00017 -0.01140
Mn16 -0.00149 0.00412 -0.00110
Mn17 -0.00005 -0.00058 -0.00172
Mn18 -0.00151 -0.00371 -0.00033
Re1 0.00413 -0.00024 -0.00013
Re2 0.00023 0.00016 -0.00041
Re3 0.00875 -0.00235 0.01404
Re4 0.00929 -0.00185 -0.01441
Re5 0.00235 -0.00031 -0.00013
Re6 0.02116 -0.00029 0.00200
Re7 0.00068 -0.00100 0.01080
Re8 0.00014 -0.00014 0.00303
Re9 -0.00067 0.00048 0.00256
Re10 0.00362 0.00018 -0.00095
Re11 0.00397 -0.00052 -0.00112
Re12 -0.00867 0.00043 0.00258
Th1 0.01364 0.00117 -0.01095
Th2 -0.11798 0.01078 -0.01302
Th3 0.02692 -0.00231 0.01757
Th4 -0.00748 -0.00088 0.01135
Th5 0.00356 -0.00117 -0.00447
Th6 0.00284 0.00051 -0.00052

Th2 moved by -0.01483 0.00225 0.00000
Mn1 0.00270 -0.00017 0.00030
Mn2 -0.01965 0.00327 0.00655
Mn3 0.00093 -0.00711 -0.00189
Mn4 0.00038 0.00058 0.00283
Mn5 -0.00014 0.00005 0.00071
Mn6 0.00117 0.00645 -0.00267
Mn7 -0.00271 -0.00002 0.00092
Mn8 -0.00020 0.00302 -0.00172
Mn9 -0.00010 -0.00011 -0.00162
Mn10 -0.00055 -0.00266 -0.00110
Mn11 0.00174 -0.00315 0.00213
Mn12 -0.00148 0.00011 0.00176
Mn13 0.00014 -0.00007 -0.00062
Mn14 0.00204 0.00275 0.00143
Mn15 -0.01773 -0.00005 0.01288
Mn16 0.00064 0.00342 -0.00072
Mn17 -0.00208 -0.00057 -0.00087
Mn18 0.00060 -0.00295 0.00010
Re1 0.00886 -0.00030 0.00291
Re2 -0.00166 0.00044 0.00192
Re3 -0.00872 0.00264 -0.01100
Re4 -0.01183 0.00204 0.00878
Re5 -0.00106 -0.00028 -0.00141
Re6 -0.02909 0.00055 -0.01046
Re7 0.00192 0.00070 -0.00564
Re8 0.00691 -0.00019 0.00469
Re9 -0.00219 0.00062 0.00113
Re10 -0.00380 -0.00037 -0.00225
Re11 -0.00110 -0.00057 -0.00250
Re12 -0.00424 0.00011 -0.00534
Th1 -0.02344 -0.00041 0.01101
Th2 0.11977 -0.01135 0.00305
Th3 -0.02721 0.00274 -0.00670
Th4 0.00448 0.00021 -0.00719
Th5 0.00642 0.00045 0.00416
Th6 0.00026 0.00018 -0.00359

Th2 moved by -0.00386 0.00000 0.01449
Mn1 -0.00016 -0.00018 -0.00053
Mn2 -0.00555 0.00017 0.00170
Mn3 0.00085 -0.00373 0.00055
Mn4 0.00154 0.00056 0.00110
Mn5 -0.00040 0.00001 -0.00018
Mn6 0.00088 0.00329 -0.00024
Mn7 -0.00178 0.00009 -0.00019
Mn8 -0.00032 0.00368 -0.00159
Mn9 -0.00165 -0.00003 -0.00074
Mn10 -0.00058 -0.00331 -0.00107
Mn11 0.00156 -0.00422 0.00198
Mn12 -0.00033 0.00003 -0.00025
Mn13 0.00017 0.00000 0.00019
Mn14 0.00183 0.00384 0.00146
Mn15 -0.01810 -0.00009 0.00540
Mn16 0.00000 0.00338 -0.00115
Mn17 -0.00252 -0.00057 -0.00121
Mn18 -0.00004 -0.00294 -0.00036
Re1 0.00803 -0.00027 0.00216
Re2 -0.00236 0.00030 0.00016
Re3 0.02204 0.00011 0.01417
Re4 -0.02014 0.00016 0.01457
Re5 0.00071 -0.00031 -0.00013
Re6 -0.00388 0.00015 0.00154
Re7 0.00700 -0.00017 0.00884
Re8 0.00320 -0.00016 0.00424
Re9 -0.00112 0.00057 0.00103
Re10 0.00657 -0.00010 0.00024
Re11 0.00337 -0.00053 -0.00126
Re12 -0.00802 0.00028 -0.00319
Th1 -0.02524 0.00038 0.01139
Th2 0.02306 -0.00026 -0.09986
Th3 0.00451 0.00026 0.00341
Th4 0.00541 -0.00034 0.02883
Th5 -0.00052 -0.00037 0.00993
Th6 0.00197 0.00033 -0.00095

Th2 moved by 0.00386 0.00000 -0.01449
Mn1 -0.00096 -0.00018 -0.00005
Mn2 0.00680 0.00018 -0.00115
Mn3 0.00007 -0.00387 0.00128
Mn4 0.00069 0.00058 0.00148
Mn5 0.00040 -0.00001 0.00019
Mn6 0.00010 0.00344 0.00048
Mn7 -0.00226 0.00009 -0.00086
Mn8 -0.00042 0.00386 -0.00169
Mn9 0.00056 -0.00003 -0.00096
Mn10 -0.00067 -0.00349 -0.00117
Mn11 -0.00079 -0.00330 0.00128
Mn12 0.00144 0.00002 0.00193
Mn13 -0.00016 0.00000 -0.00020
Mn14 -0.00053 0.00293 0.00076
Mn15 0.02172 -0.00009 -0.00422
Mn16 -0.00087 0.00416 -0.00066
Mn17 0.00032 -0.00057 -0.00137
Mn18 -0.00089 -0.00372 0.00013
Re1 0.00490 -0.00027 0.00053
Re2 0.00101 0.00030 0.00142
Re3 -0.02265 0.00008 -0.01136
Re4 0.01826 0.00018 -0.02019
Re5 0.00064 -0.00028 -0.00140
Re6 -0.00314 0.00018 -0.00924
Re7 -0.00410 -0.00017 -0.00371
Re8 0.00376 -0.00017 0.00348
Re9 -0.00169 0.00053 0.00271
Re10 -0.00652 -0.00009 -0.00334
Re11 -0.00041 -0.00056 -0.00244
Re12 -0.00494 0.00026 0.00039
Th1 0.01567 0.00036 -0.01101
Th2 -0.02315 -0.00027 0.09018
Th3 -0.00510 0.00026 0.00716
Th4 -0.00859 -0.00034 -0.02537
Th5 0.01027 -0.00037 -0.00985
Th6 0.00123 0.00035 -0.00315

Th4 moved by 0.01483 -0.00225 0.00000
Mn1 -0.00076 -0.00020 -0.00063
Mn2 0.00043 0.00041 -0.00187
Mn3 0.01800 0.00367 0.00223
Mn4 0.00157 0.00084 0.00049
Mn5 0.00015 0.00004 0.00066
Mn6 0.02085 -0.00483 0.00161
Mn7 -0.00092 0.00008 -0.00034
Mn8 -0.00027 0.00400 -0.00164
Mn9 0.00022 -0.00002 -0.00079
Mn10 -0.00046 -0.00361 -0.00116
Mn11 0.00102 -0.00485 0.00257
Mn12 0.01512 0.00000 0.00977
Mn13 0.00006 -0.00018 0.00084
Mn14 0.00091 0.00464 0.00199
Mn15 -0.00127 0.00044 0.00393
Mn16 -0.00020 0.00377 -0.00103
Mn17 -0.00042 -0.00057 -0.00143
Mn18 -0.00037 -0.00334 -0.00025
Re1 0.00367 -0.00036 0.00125
Re2 0.00054 0.00040 0.00162
Re3 0.00291 -0.00698 -0.01686
Re4 0.00029 -0.00076 -0.00622
Re5 0.00324 -0.00052 -0.00010
Re6 0.01201 0.00010 -0.01293
Re7 -0.00421 0.00003 0.00557
Re8 0.00245 -0.00020 0.00444
Re9 -0.00369 0.00062 0.00079
Re10 0.00196 -0.00020 -0.00017
Re11 0.00117 -0.00065 -0.00069
Re12 -0.00226 -0.00267 0.00559
Th1 0.01882 0.00040 0.00848
Th2 -0.00576 -0.00081 0.00012
Th3 0.00109 0.00042 0.00610
Th4 -0.10682 0.01635 0.01017
Th5 0.02144 -0.00568 -0.02049
Th6 -0.00049 0.00023 -0.00162

Th4 moved by -0.01483 0.00225 0.00000
Mn1 -0.00039 -0.00016 -0.00001
Mn2 0.00069 -0.00006 0.00244
Mn3 -0.01768 -0.01157 -0.00032
Mn4 0.00061 0.00031 0.00201
Mn5 -0.00016 -0.00003 -0.00066
Mn6 -0.02064 0.01191 -0.00128
Mn7 -0.00312 0.00010 -0.00075
Mn8 -0.00045 0.00351 -0.00164
Mn9 -0.00131 -0.00003 -0.00089
Mn10 -0.00078 -0.00316 -0.00108
Mn11 -0.00032 -0.00266 0.00073
Mn12 -0.01447 0.00004 -0.00856
Mn13 -0.00003 0.00018 -0.00085
Mn14 0.00032 0.00211 0.00029
Mn15 0.00547 -0.00061 -0.00252
Mn16 -0.00070 0.00378 -0.00081
Mn17 -0.00175 -0.00057 -0.00114
Mn18 -0.00061 -0.00333 0.00000
Re1 0.00923 -0.00018 0.00140
Re2 -0.00187 0.00020 -0.00007
Re3 -0.00267 0.00736 0.02023
Re4 -0.00268 0.00107 0.00160
Re5 -0.00187 -0.00005 -0.00142
Re6 -0.01929 0.00020 0.00551
Re7 0.00676 -0.00041 -0.00063
Re8 0.00444 -0.00013 0.00328
Re9 0.00095 0.00047 0.00296
Re10 -0.00191 0.00001 -0.00291
Re11 0.00161 -0.00044 -0.00300
Re12 -0.01079 0.00336 -0.00834
Th1 -0.02847 0.00039 -0.00790
Th2 0.00621 0.00028 -0.01100
Th3 -0.00148 0.00010 0.00466
Th4 0.10478 -0.01722 -0.00686
Th5 -0.01129 0.00478 0.01992
Th6 0.00366 0.00044 -0.00239

Th4 moved by -0.00386 0.00000 0.01449
Mn1 -0.00020 -0.00018 -0.00011
Mn2 0.00026 0.00018 0.00313
Mn3 -0.00643 -0.00733 -0.00271
Mn4 -0.00065 0.00057 0.00387
Mn5 0.00047 -0.00001 0.00044
Mn6 -0.00638 0.00688 -0.00350
Mn7 -0.00284 0.00009 -0.00043
Mn8 -0.00051 0.00354 -0.00176
Mn9 -0.00090 -0.00002 -0.00077
Mn10 -0.00078 -0.00317 -0.00123
Mn11 -0.00024 -0.00197 0.00286
Mn12 0.00822 0.00002 0.00612
Mn13 -0.00036 0.00001 0.00035
Mn14 0.00001 0.00161 0.00235
Mn15 0.00677 -0.00009 0.03758
Mn16 -0.00053 0.00426 -0.00089
Mn17 -0.00107 -0.00056 -0.00136
Mn18 -0.00056 -0.00381 -0.00011
Re1 0.00531 -0.00028 0.00164
Re2 -0.00060 0.00029 0.00052
Re3 -0.02781 0.00009 0.02567
Re4 0.01221 0.00019 0.00751
Re5 0.00195 -0.00029 -0.00075
Re6 -0.01895 0.00016 0.01191
Re7 0.00428 -0.00019 0.00218
Re8 0.00301 -0.00017 0.00287
Re9 -0.00081 0.00055 0.00159
Re10 -0.00115 -0.00008 -0.00287
Re11 -0.00188 -0.00056 -0.00319
Re12 -0.00408 0.00028 0.00735
Th1 0.00077 0.00037 -0.00191
Th2 0.01091 -0.00026 0.02293
Th3 0.00094 0.00027 0.00665
Th4 0.03495 -0.00034 -0.13283
Th5 -0.01580 -0.00037 0.00764
Th6 0.00244 0.00035 -0.00074

Th4 moved by 0.00386 0.00000 -0.01449
Mn1 -0.00095 -0.00017 -0.00047
Mn2 0.00090 0.00017 -0.00255
Mn3 0.00733 -0.00036 0.00454
Mn4 0.00285 0.00058 -0.00131
Mn5 -0.00050 0.00001 -0.00042
Mn6 0.00736 -0.00007 0.00374
Mn7 -0.00121 0.00009 -0.00064
Mn8 -0.00022 0.00397 -0.00150
Mn9 -0.00016 -0.00004 -0.00092
Mn10 -0.00048 -0.00358 -0.00099
Mn11 0.00104 -0.00556 0.00038
Mn12 -0.00728 0.00003 -0.00447
Mn13 0.00036 -0.00001 -0.00034
Mn14 0.00130 0.00517 -0.00015
Mn15 -0.00283 -0.00009 -0.03734
Mn16 -0.00036 0.00329 -0.00096
Mn17 -0.00110 -0.00058 -0.00122
Mn18 -0.00039 -0.00286 -0.00015
Re1 0.00767 -0.00026 0.00108
Re2 -0.00075 0.00030 0.00103
Re3 0.02708 0.00009 -0.02226
Re4 -0.01447 0.00015 -0.01200
Re5 -0.00066 -0.00031 -0.00077
Re6 0.01143 0.00017 -0.01894
Re7 -0.00161 -0.00015 0.00272
Re8 0.00396 -0.00016 0.00483
Re9 -0.00203 0.00054 0.00213
Re10 0.00112 -0.00010 -0.00028
Re11 0.00457 -0.00053 -0.00054
Re12 -0.00913 0.00027 -0.01019
Th1 -0.01089 0.00037 0.00210
Th2 -0.01035 -0.00026 -0.03320
Th3 -0.00140 0.00026 0.00402
Th4 -0.03676 -0.00034 0.13616
Th5 0.02594 -0.00037 -0.00783
Th6 0.00060 0.00033 -0.00330
```

### The modes' shifts

Each relaxed mode's eigenvector was applied to the two cells' dynamical matrices, which gives its frequency in each to first order and keeps the modes paired. The bulk modulus from the two cells is 2.9507/0.02400 = 122.9 GPa. For the highest mode the slope is (429.71 − 425.12)/2.9507 = 1.55 cm⁻¹ per GPa, and its Grüneisen parameter, the modulus times the slope over the frequency, is 122.9 × 1.55/427.5 = 0.45. An error bar is half the difference between the slopes from squeezing and from stretching, so it holds both the noise and the curvature.

| cm⁻¹ | Symmetry | Squeezed | Stretched | Slope (cm⁻¹ per GPa) | Grüneisen parameter | Kinetic energy and motion |
| --- | --- | --- | --- | --- | --- | --- |
| 42.80 | Bu | 44.13 | 41.57 | 0.87 ± 0.02 | 2.50 | Re 50%, Th 39% |
| 43.60 | Bg | 43.97 | 43.31 | 0.22 ± 0.03 | 0.63 | Th 52%, Re 34% |
| 45.88 | Au | 46.87 | 44.90 | 0.67 ± 0.02 | 1.79 | Re 51%, Th 35% |
| 47.44 | Ag | 48.24 | 46.71 | 0.52 ± 0.02 | 1.34 | Re 49%, Th 35%, Mn 17% |
| 58.44 | Ag | 59.56 | 57.71 | 0.63 ± 0.12 | 1.32 | Th 59%, Re 39% |
| 63.93 | Au | 64.40 | 63.52 | 0.30 ± 0.02 | 0.57 | Th 96% |
| 66.11 | Ag | 66.34 | 66.05 | 0.10 ± 0.06 | 0.18 | Re 68%, Th 29% |
| 67.54 | Bu | 69.07 | 66.19 | 0.98 ± 0.04 | 1.78 | Th 77%, Re 21% |
| 69.33 | Ag | 70.38 | 68.34 | 0.69 ± 0.01 | 1.23 | Th 90% |
| 70.31 | Bg | 70.99 | 69.71 | 0.44 ± 0.02 | 0.76 | Re 70%, Th 30% |
| 78.57 | Bg | 80.54 | 76.67 | 1.31 ± 0.01 | 2.06 | Re 50%, Th 31%, Mn 19% |
| 79.04 | Bu | 80.89 | 77.30 | 1.22 ± 0.01 | 1.90 | Th 51%, Re 34%, Mn 15% |
| 79.53 | Bu | 80.27 | 78.77 | 0.51 ± 0.03 | 0.78 | Th 74%, Re 23% |
| 83.44 | Au | 84.86 | 82.14 | 0.92 ± 0.02 | 1.36 | Re 57%, Th 37% |
| 83.52 | Bu | 84.81 | 82.30 | 0.85 ± 0.01 | 1.25 | Re 62%, Th 31% |
| 84.99 | Ag | 86.50 | 83.55 | 1.00 ± 0.01 | 1.45 | Re 66%, Th 27% |
| 85.11 | Bu | 85.42 | 84.76 | 0.22 ± 0.03 | 0.32 | Th 50%, Re 41% |
| 85.98 | Bg | 87.74 | 84.31 | 1.16 ± 0.01 | 1.66 | Th 87% |
| 86.04 | Au | 88.29 | 83.82 | 1.51 ± 0.03 | 2.16 | Re 80% |
| 88.25 | Ag | 89.54 | 87.11 | 0.82 ± 0.03 | 1.15 | Re 46%, Th 45% |
| 90.72 | Ag | 92.20 | 89.27 | 0.99 ± 0.02 | 1.34 | Re 62%, Th 31% |
| 92.42 | Bg | 94.04 | 90.88 | 1.07 ± 0.01 | 1.42 | Re 84% |
| 93.63 | Ag | 94.57 | 92.71 | 0.63 ± 0.02 | 0.83 | Th 49%, Re 43% |
| 94.43 | Bu | 95.87 | 93.16 | 0.92 ± 0.04 | 1.19 | Re 67%, Th 26% |
| 95.63 | Au | 97.13 | 94.15 | 1.01 ± 0.03 | 1.30 | Re 78% |
| 96.90 | Au | 99.51 | 94.31 | 1.76 ± 0.04 | 2.24 | Re 69%, Th 29% |
| 99.23 | Ag | 101.15 | 97.40 | 1.27 ± 0.01 | 1.58 | Re 57%, Th 36% |
| 100.16 | Bg | 102.55 | 97.77 | 1.62 ± 0.05 | 1.99 | Re 54%, Th 42% |
| 101.69 | Bu | 102.61 | 100.87 | 0.59 ± 0.02 | 0.71 | Re 70%, Th 28% |
| 102.76 | Bu | 104.63 | 100.91 | 1.26 ± 0.03 | 1.51 | Re 70%, Th 26% |
| 103.38 | Au | 105.35 | 101.48 | 1.31 ± 0.02 | 1.56 | Re 77%, Mn 17% |
| 103.64 | Ag | 106.02 | 101.32 | 1.59 ± 0.03 | 1.89 | Re 90% |
| 105.03 | Bg | 107.74 | 102.35 | 1.83 ± 0.04 | 2.14 | Re 82% |
| 108.61 | Ag | 110.36 | 106.94 | 1.16 ± 0.01 | 1.31 | Re 57%, Th 40% |
| 108.99 | Bu | 110.75 | 107.31 | 1.16 ± 0.01 | 1.31 | Re 82% |
| 110.25 | Bg | 111.81 | 108.75 | 1.04 ± 0.01 | 1.16 | Re 95% |
| 112.02 | Bu | 113.52 | 110.58 | 0.99 ± 0.01 | 1.09 | Re 62%, Th 33% |
| 112.69 | Ag | 113.26 | 112.05 | 0.41 ± 0.04 | 0.45 | Re 57%, Th 38% |
| 113.37 | Ag | 116.03 | 110.70 | 1.81 ± 0.05 | 1.96 | Re 55%, Th 40% |
| 117.16 | Bu | 118.67 | 115.73 | 1.00 ± 0.01 | 1.04 | Re 48%, Th 47% |
| 119.38 | Ag | 121.66 | 117.09 | 1.55 ± 0.05 | 1.59 | Re 91% |
| 120.95 | Au | 123.18 | 118.75 | 1.50 ± 0.04 | 1.53 | Re 50%, Th 39% |
| 120.99 | Bg | 123.62 | 118.35 | 1.78 ± 0.06 | 1.81 | Re 53%, Th 37% |
| 123.23 | Bu | 125.61 | 120.94 | 1.58 ± 0.02 | 1.58 | Re 79% |
| 124.92 | Ag | 126.53 | 123.34 | 1.08 ± 0.02 | 1.06 | Re 71%, Th 24% |
| 135.68 | Ag | 138.21 | 133.17 | 1.71 ± 0.04 | 1.55 | Re 88% |
| 137.05 | Bu | 138.75 | 135.42 | 1.13 ± 0.01 | 1.01 | Re 80% |
| 139.80 | Ag | 142.27 | 137.36 | 1.66 ± 0.04 | 1.46 | Re 82% |
| 140.84 | Bu | 143.36 | 138.31 | 1.71 ± 0.06 | 1.50 | Re 84%, Mn 16% |
| 145.25 | Bu | 146.50 | 144.01 | 0.84 ± 0.02 | 0.72 | Re 46%, Mn 40% |
| 147.97 | Au | 150.42 | 145.59 | 1.64 ± 0.03 | 1.36 | Mn 79%, Re 19% |
| 148.04 | Bg | 150.49 | 145.62 | 1.65 ± 0.04 | 1.37 | Mn 75%, Re 23% |
| 148.53 | Ag | 149.77 | 147.33 | 0.83 ± 0.01 | 0.69 | Re 71%, Mn 16% |
| 148.91 | Bu | 150.13 | 147.68 | 0.83 ± 0.03 | 0.69 | Re 80%, Mn 16% |
| 149.72 | Au | 151.89 | 147.61 | 1.45 ± 0.02 | 1.19 | Mn 93% |
| 150.10 | Bg | 152.58 | 147.65 | 1.67 ± 0.04 | 1.37 | Mn 97% |
| 154.12 | Ag | 155.87 | 152.48 | 1.15 ± 0.01 | 0.92 | Mn 61%, Re 35% |
| 159.01 | Bu | 161.51 | 156.60 | 1.67 ± 0.02 | 1.29 | Mn 66%, Re 34% |
| 159.21 | Au | 161.72 | 156.76 | 1.68 ± 0.03 | 1.30 | Mn 98% |
| 161.49 | Au | 163.51 | 159.49 | 1.36 ± 0.03 | 1.04 | Mn 80%, Re 20% |
| 162.56 | Bg | 165.87 | 159.33 | 2.22 ± 0.04 | 1.68 | Mn 87% |
| 166.19 | Ag | 168.26 | 164.16 | 1.39 ± 0.03 | 1.03 | Mn 75%, Re 22% |
| 167.70 | Au | 169.69 | 165.66 | 1.36 ± 0.06 | 1.00 | Mn 87% |
| 169.53 | Bg | 170.85 | 168.23 | 0.89 ± 0.02 | 0.64 | Mn 86% |
| 171.69 | Bu | 173.54 | 169.76 | 1.28 ± 0.06 | 0.92 | Mn 84% |
| 180.55 | Au | 182.99 | 178.02 | 1.69 ± 0.08 | 1.15 | Mn 87% |
| 181.64 | Ag | 183.06 | 180.24 | 0.96 ± 0.02 | 0.65 | Mn 92% |
| 184.91 | Bu | 186.60 | 183.26 | 1.13 ± 0.02 | 0.75 | Mn 83%, Re 16% |
| 187.23 | Bu | 189.72 | 184.77 | 1.68 ± 0.04 | 1.10 | Mn 93% |
| 198.14 | Bu | 199.19 | 197.00 | 0.74 ± 0.05 | 0.46 | Mn 97% |
| 199.69 | Bg | 202.42 | 197.08 | 1.81 ± 0.02 | 1.11 | Mn 97% |
| 201.78 | Ag | 204.52 | 199.08 | 1.85 ± 0.04 | 1.12 | Mn 95% |
| 203.08 | Ag | 205.37 | 200.85 | 1.53 ± 0.02 | 0.93 | Mn 90% |
| 205.88 | Bu | 208.56 | 203.21 | 1.82 ± 0.05 | 1.08 | Mn 90% |
| 218.87 | Au | 221.98 | 215.84 | 2.08 ± 0.03 | 1.17 | Mn 99% |
| 219.56 | Bg | 222.27 | 216.73 | 1.88 ± 0.09 | 1.05 | Mn 96% |
| 219.96 | Bu | 222.67 | 217.33 | 1.81 ± 0.03 | 1.01 | Mn 94% |
| 225.55 | Ag | 228.98 | 222.16 | 2.31 ± 0.06 | 1.26 | Mn 92% |
| 228.42 | Bu | 230.26 | 226.53 | 1.27 ± 0.06 | 0.68 | Mn 96% |
| 232.93 | Ag | 235.50 | 230.32 | 1.75 ± 0.06 | 0.93 | Mn 95% |
| 242.83 | Bg | 245.72 | 240.02 | 1.93 ± 0.03 | 0.98 | Mn 94% |
| 244.35 | Au | 247.59 | 241.15 | 2.18 ± 0.05 | 1.10 | Mn 92% |
| 246.03 | Bg | 248.62 | 243.45 | 1.75 ± 0.05 | 0.88 | Mn 96% |
| 246.10 | Au | 249.53 | 242.73 | 2.30 ± 0.05 | 1.15 | Mn 97% |
| 252.97 | Bu | 255.68 | 250.22 | 1.85 ± 0.07 | 0.90 | Mn 97% |
| 255.56 | Ag | 258.19 | 252.93 | 1.79 ± 0.05 | 0.86 | Mn 94% |
| 256.76 | Au | 259.05 | 254.47 | 1.55 ± 0.05 | 0.74 | Mn 98% |
| 264.75 | Bu | 267.97 | 261.53 | 2.18 ± 0.07 | 1.01 | Mn 94% |
| 265.35 | Ag | 269.19 | 261.52 | 2.60 ± 0.07 | 1.20 | Mn 95% |
| 268.23 | Bu | 271.38 | 265.08 | 2.14 ± 0.07 | 0.98 | Mn 97% |
| 268.96 | Ag | 271.69 | 266.24 | 1.85 ± 0.05 | 0.84 | Mn 98% |
| 269.26 | Bg | 271.27 | 267.18 | 1.39 ± 0.06 | 0.63 | Mn 99% |
| 278.04 | Au | 279.94 | 276.09 | 1.30 ± 0.05 | 0.58 | Mn 99% |
| 294.49 | Bu | 296.93 | 292.05 | 1.65 ± 0.05 | 0.69 | Mn 99% |
| 299.58 | Ag | 301.58 | 297.51 | 1.38 ± 0.07 | 0.57 | Mn 99% |
| 309.70 | Au | 312.06 | 307.24 | 1.64 ± 0.08 | 0.65 | Mn 98% |
| 310.64 | Bg | 313.39 | 307.82 | 1.89 ± 0.08 | 0.75 | Mn 98% |
| 314.01 | Bu | 316.38 | 311.70 | 1.58 ± 0.03 | 0.62 | Mn 99% |
| 319.90 | Bu | 322.24 | 317.64 | 1.56 ± 0.02 | 0.60 | Mn 99% |
| 335.27 | Ag | 337.62 | 332.94 | 1.59 ± 0.04 | 0.58 | Mn 99% |
| 337.40 | Bu | 339.88 | 334.84 | 1.71 ± 0.08 | 0.62 | Mn 99% |
| 395.56 | Ag | 396.65 | 394.62 | 0.69 ± 0.03 | 0.21 | Mn 100% |
| 406.09 | Bu | 407.27 | 404.94 | 0.79 ± 0.02 | 0.24 | Mn 100% |
| 420.03 | Ag | 422.13 | 417.79 | 1.47 ± 0.09 | 0.43 | Mn 100% |
| 427.48 | Bu | 429.71 | 425.12 | 1.55 ± 0.09 | 0.45 | Mn 100% |

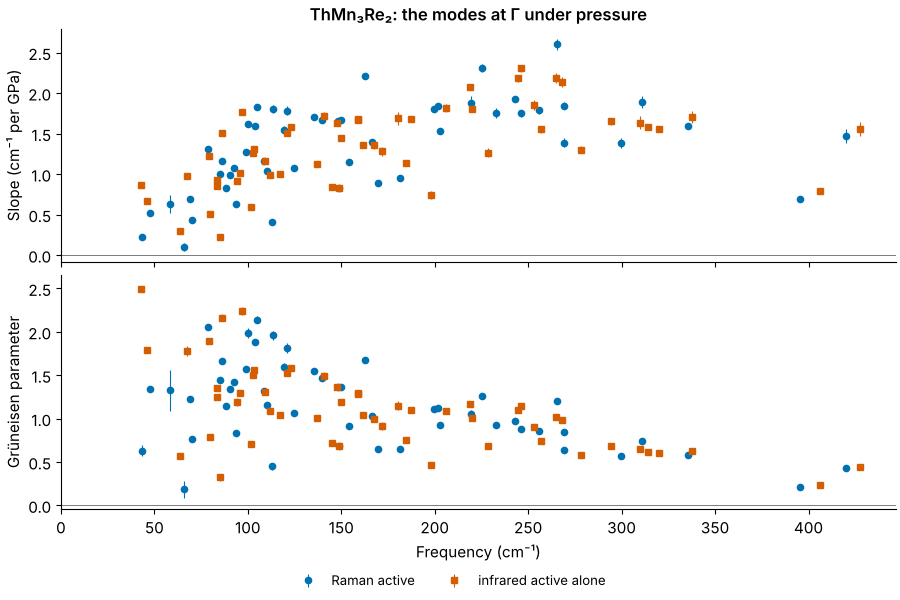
The slope with pressure (top) and the Grüneisen parameter (bottom) of each mode at Γ of ordering F1-1 (C2/m). An error bar is half the difference between the slopes from squeezing and from stretching.

The error bars are numerical, and rounded up. They leave out the functional's own error, which is usually the larger, and all effects of temperature.

```
Our DFT code, r²SCAN+rVV10 with spin, the stress and forces of a strained cell: 36 atoms (C2/m at rest), 9×5×3 k-points, 500 eV, 41 s (median of 12 runs) on one NVIDIA H100 GPU
Our DFT code, r²SCAN+rVV10 with spin, the forces in the squeezed cell: 36 atoms (C2/m at rest), 8×5×3 k-points, 500 eV, 14 s (median of 69 runs) on one NVIDIA H100 GPU
Our DFT code, r²SCAN+rVV10 with spin, the forces in the stretched cell: 36 atoms (C2/m at rest), 8×5×3 k-points, 500 eV, 15 s (median of 69 runs) on one NVIDIA H100 GPU
```

